# Simulated properties of Li20Zr2Ti, polymorph S6

Li20Zr2Ti is treated as an alloy, with no charges. A structure search gave the polymorphs and their orderings their names. “The learned potential” is the interatomic potential of that search. These logs supplement a report on the compound, whose other calculations supply the inputs that aren't derived here.

S6, an ordered state, as relaxed in r²SCAN+rVV10 with no U, in fractional coordinates:
P1; a 3.104, b 3.105, c 57.467, α 90.0, β 90.0, γ 60.0
Li 0.427 0.827 0.615
Li 0.800 0.097 0.176
Li 0.734 0.135 0.831
Li 0.399 0.816 0.788
Li 0.126 0.444 0.221
Li 0.082 0.449 0.048
Li 0.082 0.449 0.961
Li 0.750 0.111 0.091
Li 0.745 0.124 0.918
Li 0.116 0.446 0.398
Li 0.404 0.826 0.702
Li 0.735 0.152 0.745
Li 0.408 0.798 0.874
Li 0.113 0.428 0.133
Li 0.738 0.167 0.658
Li 0.420 0.824 0.442
Li 0.083 0.486 0.572
Li 0.107 0.475 0.486
Li 0.435 0.807 0.528
Li 0.740 0.115 0.005
Zr 0.454 0.782 0.268
Zr 0.453 0.782 0.350
Ti 0.119 0.449 0.309
Li has 12 neighbours at 2.97–3.26 Å; Zr has 9 neighbours at 2.97–3.11 Å; Ti has 12 neighbours at 2.97–3.11 Å.

A calculation below may use another cell or other axes, or relax the structure again.

## Charges and bonding of Li20Zr2Ti in polymorph S6

It is one ordered structure, in space group P1.

Bader's analysis divides space at the surfaces across which the electron density has no gradient, so that each nucleus has a basin. The basins were found in the density of all electrons, rebuilt from the projector-augmented waves, with the weights of Yu and Trinkle in critic2. The smooth valence density was then added up in them, since a grid can't resolve the cusps at the nuclei.

The cell has 23 atoms, and these vectors in Å, which fix the axes x, y and z and all fractional coordinates: a₁ = (3.1039, -0.0011, 0.0009); a₂ = (-1.5525, 2.6904, 0.0010); a₃ = (-0.0090, -0.0145, 57.4674). The density is that of r²SCAN+rVV10 in VASP at 600 eV, on a 12×12×1 mesh of k-points, and is tabulated on a grid of 54×54×960 points.

```
       N       E                     dE             d eps       ncg     rms          rms(c)
DAV:   1     0.949295816042E+03    0.94930E+03   -0.54514E+04 13488   0.148E+03
DAV:   2    -0.375830855915E+02   -0.98688E+03   -0.93988E+03 17028   0.703E+02
DAV:   3    -0.182328811305E+03   -0.14475E+03   -0.13994E+03 17928   0.197E+02
DAV:   4    -0.187384918764E+03   -0.50561E+01   -0.48704E+01 13466   0.368E+01
DAV:   5    -0.188074853275E+03   -0.68993E+00   -0.68393E+00 19832   0.195E+01
DAV:   6    -0.188089541523E+03   -0.14688E-01   -0.14611E-01 15744   0.169E+00    0.522E+01
DAV:   7    -0.203506383981E+03   -0.15417E+02   -0.24956E+02 14474   0.294E+01    0.319E+01
DAV:   8    -0.146266486384E+03    0.57240E+02   -0.12256E+02 16666   0.220E+01    0.417E+01
DAV:   9    -0.151617239741E+03   -0.53508E+01   -0.25605E+01 13640   0.134E+01    0.319E+01
DAV:  10    -0.144517318451E+03    0.70999E+01   -0.39617E+01 16480   0.104E+01    0.264E+01
DAV:  11    -0.149451609784E+03   -0.49343E+01   -0.36101E+01 14248   0.189E+01    0.157E+01
DAV:  12    -0.146580264649E+03    0.28713E+01   -0.25447E+01 17640   0.102E+01    0.114E+01
DAV:  13    -0.147440995998E+03   -0.86073E+00   -0.13740E+01 14340   0.528E+00    0.118E+01
DAV:  14    -0.155090580571E+03   -0.76496E+01   -0.13965E+01 15808   0.935E+00    0.268E+01
DAV:  15    -0.149194754238E+03    0.58958E+01   -0.40037E+00 14602   0.375E+00    0.220E+01
DAV:  16    -0.149818783925E+03   -0.62403E+00   -0.13339E-01 15600   0.149E+00    0.223E+01
DAV:  17    -0.148163551156E+03    0.16552E+01   -0.29094E+00 14444   0.109E+01    0.170E+01
DAV:  18    -0.144868208336E+03    0.32953E+01   -0.83454E+00 17152   0.113E+01    0.620E+00
DAV:  19    -0.145262248325E+03   -0.39404E+00   -0.41397E-01 13396   0.236E+00    0.612E+00
DAV:  20    -0.145057538495E+03    0.20471E+00   -0.82328E-02 16858   0.131E+00    0.581E+00
DAV:  21    -0.145021360543E+03    0.36178E-01   -0.51234E-03 15242   0.303E-01    0.566E+00
DAV:  22    -0.144338276684E+03    0.68308E+00   -0.15631E+00 15864   0.300E+00    0.260E+00
DAV:  23    -0.144336401160E+03    0.18755E-02   -0.44131E-02 15686   0.967E-01    0.253E+00
DAV:  24    -0.144302036799E+03    0.34364E-01   -0.51662E-02 16892   0.836E-01    0.236E+00
DAV:  25    -0.144236362721E+03    0.65674E-01   -0.73880E-02 16024   0.627E-01    0.195E+00
DAV:  26    -0.144227865348E+03    0.84974E-02   -0.11283E-02 17128   0.449E-01    0.205E+00
DAV:  27    -0.144234220290E+03   -0.63549E-02   -0.24919E-03 17344   0.203E-01    0.206E+00
DAV:  28    -0.144174333616E+03    0.59887E-01   -0.75203E-02 15984   0.788E-01    0.136E+00
DAV:  29    -0.144168433564E+03    0.59001E-02   -0.61690E-03 15532   0.475E-01    0.112E+00
DAV:  30    -0.144166802882E+03    0.16307E-02   -0.78156E-04 17760   0.152E-01    0.110E+00
DAV:  31    -0.144167008744E+03   -0.20586E-03   -0.22887E-05 11488   0.258E-02    0.110E+00
DAV:  32    -0.144160214407E+03    0.67943E-02   -0.31300E-03 15640   0.297E-01    0.885E-01
DAV:  33    -0.144156254716E+03    0.39597E-02   -0.39173E-03 17512   0.345E-01    0.607E-01
DAV:  34    -0.144155526369E+03    0.72835E-03   -0.47452E-04 15686   0.114E-01    0.552E-01
DAV:  35    -0.144154337599E+03    0.11888E-02   -0.73173E-04 16682   0.131E-01    0.482E-01
DAV:  36    -0.144151870789E+03    0.24668E-02   -0.30221E-03 16070   0.375E-01    0.256E-01
DAV:  37    -0.144150575753E+03    0.12950E-02   -0.17546E-03 16958   0.232E-01    0.123E-01
DAV:  38    -0.144150713994E+03   -0.13824E-03   -0.56699E-04 14838   0.102E-01    0.918E-02
DAV:  39    -0.144150639514E+03    0.74480E-04   -0.69262E-05 15064   0.494E-02    0.927E-02
DAV:  40    -0.144150390873E+03    0.24864E-03   -0.99655E-05 13834   0.575E-02    0.742E-02
DAV:  41    -0.144150223779E+03    0.16709E-03   -0.28718E-04 16212   0.855E-02    0.322E-02
DAV:  42    -0.144150307165E+03   -0.83385E-04   -0.39737E-05 13076   0.348E-02    0.192E-02
DAV:  43    -0.144150317379E+03   -0.10214E-04   -0.38099E-05 13688   0.380E-02    0.159E-02
DAV:  44    -0.144150264773E+03    0.52606E-04   -0.94977E-06  7634   0.171E-02    0.778E-03
DAV:  45    -0.144150310831E+03   -0.46058E-04   -0.55877E-06  7276   0.225E-02    0.102E-02
DAV:  46    -0.144150293924E+03    0.16906E-04   -0.94394E-06  7908   0.165E-02    0.147E-02
DAV:  47    -0.144150291161E+03    0.27634E-05   -0.20214E-06  7022   0.168E-02
   1 F= -.14415029E+03 E0= -.14412423E+03  d E =-.521220E-01
```

This is critic2's table, with the atoms in order of atomic number. Volumes are in bohr³, each of 0.14818 Å³. The last column has the valence electrons in each basin, and the columns cp, ncp and mult, which label the sites, aren't used. Nor are Pop and Lap, the sums of the whole density and its Laplacian, which the cusps spoil.

```
* Integrated atomic properties
# Integrable properties 1 to 4
# Id   cp   ncp   Name  Z   mult     Volume            Pop             Lap          electrons
  1    1    1      Li   3   --   3.47394745E+01  2.18380559E+00  8.84179063E-03  2.18388129E+00
  2    2    2      Li   3   --   3.53114939E+01  2.18586113E+00  2.14520890E-03  2.18585680E+00
  3    3    3      Li   3   --   3.47328207E+01  2.18373160E+00  1.55139072E-03  2.18349744E+00
  4    4    4      Li   3   --   3.46620485E+01  2.18386976E+00 -2.72843055E-03  2.18390178E+00
  5    5    5      Li   3   --   3.26748036E+01  2.17305558E+00 -1.14644652E-02  2.17241110E+00
  6    6    6      Li   3   --   3.45519629E+01  2.18364346E+00 -6.40512599E-03  2.18395051E+00
  7    7    7      Li   3   --   3.47590469E+01  2.18360574E+00  1.70320725E-03  2.18361768E+00
  8    8    8      Li   3   --   3.43554475E+01  2.18460131E+00 -9.06098798E-03  2.18453615E+00
  9    9    9      Li   3   --   3.47968228E+01  2.18380916E+00  6.90163809E-03  2.18353539E+00
  10   10   10     Li   3   --   3.27012071E+01  2.17260633E+00  3.94744333E-03  2.17295652E+00
  11   11   11     Li   3   --   3.46406502E+01  2.18353931E+00  3.71894461E-03  2.18396857E+00
  12   12   12     Li   3   --   3.45391169E+01  2.18433551E+00 -1.99314644E-03  2.18381593E+00
  13   13   13     Li   3   --   3.47705185E+01  2.18358227E+00  9.06432669E-03  2.18367240E+00
  14   14   14     Li   3   --   3.43566740E+01  2.18443722E+00 -7.48240894E-03  2.18464013E+00
  15   15   15     Li   3   --   3.46142901E+01  2.18461863E+00  1.22808975E-02  2.18346051E+00
  16   16   16     Li   3   --   3.54001476E+01  2.18575560E+00 -1.12061660E-02  2.18625181E+00
  17   17   17     Li   3   --   3.48943192E+01  2.18350353E+00  1.70797191E-04  2.18349464E+00
  18   18   18     Li   3   --   3.45436130E+01  2.18443772E+00 -3.56831032E-03  2.18443055E+00
  19   19   19     Li   3   --   3.46080378E+01  2.18402892E+00 -6.78000796E-03  2.18394877E+00
  20   20   20     Li   3   --   3.46222987E+01  2.18380951E+00  5.70619554E-03  2.18405172E+00
  21   21   21     Ti   22  --   1.05478833E+02  2.10296419E+01 -1.00131297E-01  1.15071118E+01
  22   22   22     Zr   40  --   2.35095762E+02  3.97269475E+01 -3.01850246E-02  1.27631082E+01
  23   23   23     Zr   40  --   2.32805939E+02  3.94354169E+01  4.55318207E-03  1.27192588E+01
  24    --   --    ??   --  --   9.26196724E-01  2.70739425E-02  4.60282617E-02  2.70764070E-02
  25    --   --    ??   --  --   3.75794358E+00  1.09428922E-01  5.73212457E-02  1.09426676E-01
  26    --   --    ??   --  --   5.84288833E+01  4.63570917E-01  6.51961745E-03  4.63529545E-01
  27    --   --    ??   --  --   2.44847418E+01  1.94149594E-01  6.10655649E-03  1.94141722E-01
  28    --   --    ??   --  --   2.70655814E+01  2.10341914E-01 -1.41655223E-03  2.10316663E-01
  29    --   --    ??   --  --   2.86551760E+01  2.24217837E-01  2.26501241E-03  2.24206707E-01
  30    --   --    ??   --  --   3.29836375E+01  2.58775021E-01 -1.77074487E-03  2.58745502E-01
  31    --   --    ??   --  --   7.82584462E+01  6.12382030E-01  4.37682918E-03  6.12317755E-01
  32    --   --    ??   --  --   8.23306203E+00  6.55164583E-02  1.53999540E-04  6.55134765E-02
  33    --   --    ??   --  --   5.75348871E+00  4.57153168E-02 -6.23426473E-04  4.57130845E-02
  34    --   --    ??   --  --   5.98044502E+00  4.75013975E-02  9.66788957E-04  4.74990755E-02
  35    --   --    ??   --  --   1.92970854E+01  1.51958710E-01  1.40741928E-03  1.51951577E-01
  36    --   --    ??   --  --   1.23625233E+01  9.62843582E-02 -8.72895245E-04  9.62799290E-02
  37    --   --    ??   --  --   3.40519739E+01  2.66316625E-01  5.93959464E-03  2.66304319E-01
  38    --   --    ??   --  --   9.09987056E+00  7.01574431E-02 -4.76355092E-04  7.01490958E-02
  39    --   --    ??   --  --   4.68975669E+01  3.66071012E-01  4.95430498E-03  3.65918759E-01
  40    --   --    ??   --  --   2.92362994E+01  2.28017010E-01  3.96884343E-04  2.27990231E-01
  41    --   --    ??   --  --   4.84799850E+01  3.78823542E-01  6.66980946E-03  3.78742141E-01
  42    --   --    ??   --  --   4.40657541E+01  3.44073063E-01 -3.37272751E-04  3.43995940E-01
  43    --   --    ??   --  --   4.46459154E+01  3.47779345E-01  3.07018379E-04  3.47635375E-01
  44    --   --    ??   --  --   6.30425061E+00  4.94945884E-02 -2.57209537E-05  4.94916768E-02
  45    --   --    ??   --  --   5.68515522E+00  4.46722835E-02  6.00688681E-04  4.46696483E-02
  46    --   --    ??   --  --   5.74503729E+00  4.51235164E-02  4.09042595E-04  4.51208968E-02
  47    --   --    ??   --  --   3.32019480E+01  2.57533251E-01 -3.04062890E-03  2.57494240E-01
  48    --   --    ??   --  --   5.76696878E+01  4.47790447E-01 -4.49361240E-03  4.47738033E-01
  49    --   --    ??   --  --   2.08848897E+01  1.62313856E-01  7.40416963E-04  1.62305690E-01
  50    --   --    ??   --  --   3.23403800E+01  2.51274189E-01 -6.88850749E-04  2.51247789E-01
  51    --   --    ??   --  --   4.54552077E+01  3.53296342E-01  1.71831890E-04  3.53159710E-01
  52    --   --    ??   --  --   4.31698200E+01  3.35933592E-01 -4.45684652E-05  3.35792943E-01
  53    --   --    ??   --  --   6.93814490E+01  5.11597712E-01 -1.06683268E-03  5.11590437E-01
  54    --   --    ??   --  --   4.32097715E+01  3.35790846E-01 -3.19413391E-03  3.35646955E-01
  55    --   --    ??   --  --   1.34683634E+01  1.04205901E-01 -1.22172406E-03  1.04191786E-01
  56    --   --    ??   --  --   4.31411990E+01  3.34959346E-01 -2.27927096E-03  3.34917538E-01
  57    --   --    ??   --  --   4.39401539E+01  3.41075142E-01 -1.45275839E-03  3.40974410E-01
  58    --   --    ??   --  --   3.24121925E+01  2.48983122E-01 -1.86231856E-03  2.48969648E-01
  59    --   --    ??   --  --   9.33399896E+01  6.96077404E-01  4.46005572E-03  6.96052857E-01
  60    --   --    ??   --  --   4.53372466E+01  3.51049059E-01  8.71291325E-04  3.50886577E-01
  61    --   --    ??   --  --   4.77262356E+01  3.69003643E-01 -4.58065479E-03  3.68839289E-01
  62    --   --    ??   --  --   1.15887534E+01  9.04133576E-02 -2.67774858E-03  9.03767496E-02
  63    --   --    ??   --  --   4.54806438E+01  3.51443478E-01  1.45515417E-03  3.51350894E-01
  64    --   --    ??   --  --   6.20547013E+00  4.85273099E-02  1.58759736E-03  4.85167860E-02
  65    --   --    ??   --  --   7.28894848E+00  5.67466854E-02 -5.57218394E-04  5.67376906E-02
  66    --   --    ??   --  --   4.42633813E+01  3.42213014E-01  3.84688569E-04  3.42048123E-01
  67    --   --    ??   --  --   2.74075423E+00  2.14866555E-02  4.43229665E-04  2.14773695E-02
  68    --   --    ??   --  --   2.86234125E+01  2.19441417E-01  2.62507453E-03  2.19418925E-01
  69    --   --    ??   --  --   4.39211636E+01  3.38471172E-01 -1.95306655E-03  3.38330566E-01
  70    --   --    ??   --  --   4.38881074E+01  3.38917021E-01  9.19703575E-04  3.38759812E-01
  71    --   --    ??   --  --   8.25592091E+00  6.44260441E-02 -1.79222645E-03  6.44116298E-02
  72    --   --    ??   --  --   5.42563163E+01  4.18940780E-01 -3.43877934E-03  4.18786182E-01
  73    --   --    ??   --  --   1.10115142E+01  8.54509676E-02 -3.65469867E-03  8.54397745E-02
  74    --   --    ??   --  --   3.79397873E+01  2.91755632E-01 -2.21372691E-03  2.91701471E-01
  75    --   --    ??   --  --   4.06403882E+01  3.13546967E-01 -4.51597206E-04  3.13503875E-01
  76    --   --    ??   --  --   2.37719847E+00  1.86101920E-02 -2.14589175E-05  1.86021016E-02
  77    --   --    ??   --  --   7.81563965E+00  6.07331882E-02 -1.03807270E-03  6.07218646E-02
  78    --   --    ??   --  --   1.00985108E+01  7.84448718E-02 -1.34931950E-03  7.84124670E-02
  79    --   --    ??   --  --   1.49666816E+00  1.17281868E-02 -8.89529839E-04  1.17267365E-02
  80    --   --    ??   --  --   2.53880620E+00  1.98268710E-02  1.01074229E-04  1.98245322E-02
  81    --   --    ??   --  --   7.70684010E+00  5.99254723E-02  2.08986374E-03  5.99002369E-02
  82    --   --    ??   --  --   4.38220094E+01  3.36661552E-01  5.97157003E-04  3.36594251E-01
  83    --   --    ??   --  --   4.22184919E+01  3.24630480E-01 -4.06570130E-03  3.24494689E-01
  84    --   --    ??   --  --   4.57890691E+00  3.56546087E-02  4.53944792E-04  3.56389355E-02
  85    --   --    ??   --  --   1.74399206E+00  1.36021857E-02  6.26182866E-06  1.36009765E-02
  86    --   --    ??   --  --   1.32172336E+00  1.03423636E-02 -2.57451868E-04  1.03380621E-02
  87    --   --    ??   --  --   8.41777678E-01  6.55986257E-03  4.14745918E-05  6.55932997E-03
  88    --   --    ??   --  --   2.02278248E+00  1.57604401E-02 -9.00124911E-06  1.57590119E-02
  89    --   --    ??   --  --   9.69913447E+00  7.51129230E-02 -7.50512244E-03  7.50981052E-02
  90    --   --    ??   --  --   7.88066784E+00  6.11037645E-02 -7.28190698E-04  6.10764704E-02
  91    --   --    ??   --  --   4.08481734E+01  3.12932203E-01  6.69098337E-04  3.12898027E-01
  92    --   --    ??   --  --   2.85957852E+00  2.22751943E-02  5.25078193E-04  2.22722700E-02
  93    --   --    ??   --  --   2.32498443E+00  1.80905890E-02 -3.39134218E-04  1.80850301E-02
  94    --   --    ??   --  --   6.78579946E+00  5.23806882E-02 -1.89190848E-04  5.23603005E-02
  95    --   --    ??   --  --   3.71211583E+01  2.75478655E-01  2.89340172E-02  2.75471469E-01
  96    --   --    ??   --  --   7.58086817E-01  5.92134347E-03 -6.96379840E-04  5.92032238E-03
  97    --   --    ??   --  --   1.72395858E+01  1.33255441E-01 -5.45054879E-03  1.33197619E-01
  98    --   --    ??   --  --   2.58024814E+00  1.90644078E-02 -5.68723984E-04  1.90647818E-02
  99    --   --    ??   --  --   1.06873159E+01  8.24544617E-02 -3.14270085E-03  8.24156827E-02
  100   --   --    ??   --  --   1.34465585E+00  1.04643328E-02  4.89560673E-04  1.04603245E-02
  101   --   --    ??   --  --   6.22416681E+00  4.80921189E-02  3.61009223E-04  4.80803841E-02
  102   --   --    ??   --  --   6.44215170E+00  4.96010945E-02  2.87692945E-04  4.95930081E-02
  103   --   --    ??   --  --   2.06030083E+00  1.59859986E-02  5.67123956E-04  1.59779546E-02
  104   --   --    ??   --  --   3.46420799E+01  2.58426617E-01 -5.94760511E-03  2.58417998E-01
  105   --   --    ??   --  --   2.68214879E+00  2.07744053E-02  6.26672381E-04  2.07643498E-02
  106   --   --    ??   --  --   9.51116752E-01  7.37153432E-03 -2.92733355E-06  7.37044277E-03
  107   --   --    ??   --  --   2.29976248E+00  1.77789305E-02  5.95868572E-04  1.77763940E-02
  108   --   --    ??   --  --   1.61433346E+01  1.23936756E-01  6.83765457E-04  1.23915920E-01
  109   --   --    ??   --  --   1.69596775E+00  1.31007181E-02 -4.47135661E-05  1.30977724E-02
  110   --   --    ??   --  --   7.83397339E-01  5.48651596E-03 -6.48335198E-04  5.48652259E-03
  111   --   --    ??   --  --   3.26777868E-01  2.26310909E-03  1.43900600E-02  2.26292179E-03
------------------------------------------------------------------------------------------------
  Sum                            3.23780138E+03  1.59206585E+02 -2.91268225E-12  9.59999996E+01
```

critic2 took 12.3 s, reading the grids included, with 16 threads (AMD EPYC).

The basins hold 96.000 of the cell's 96 valence electrons, and fill 479.79 of its 479.79 Å³. An atom's charge is the valence count that the calculation gives it, less the electrons N in its basin. Its radius is that of a sphere of the basin's volume.

| Site | Atoms | Fractional position | Valence | N | Charge (e) | Volume (Å³) | Radius (Å) |
| --- | --- | --- | --- | --- | --- | --- | --- |
| Li1 | 1 | 0.254 0.827 0.615 | 3 | 2.184 | +0.816 | 5.15 | 1.07 |
| Li2 | 1 | 0.897 0.097 0.176 | 3 | 2.186 | +0.814 | 5.23 | 1.08 |
| Li3 | 1 | 0.869 0.135 0.831 | 3 | 2.183 | +0.817 | 5.15 | 1.07 |
| Li4 | 1 | 0.215 0.816 0.788 | 3 | 2.184 | +0.816 | 5.14 | 1.07 |
| Li5 | 1 | 0.570 0.444 0.221 | 3 | 2.172 | +0.828 | 4.84 | 1.05 |
| Li6 | 1 | 0.532 0.449 0.048 | 3 | 2.184 | +0.816 | 5.12 | 1.07 |
| Li7 | 1 | 0.530 0.449 0.961 | 3 | 2.184 | +0.816 | 5.15 | 1.07 |
| Li8 | 1 | 0.861 0.111 0.091 | 3 | 2.184 | +0.816 | 5.09 | 1.07 |
| Li9 | 1 | 0.869 0.124 0.918 | 3 | 2.183 | +0.817 | 5.16 | 1.07 |
| Li10 | 1 | 0.562 0.446 0.398 | 3 | 2.173 | +0.827 | 4.85 | 1.05 |
| Li11 | 1 | 0.230 0.826 0.702 | 3 | 2.184 | +0.816 | 5.13 | 1.07 |
| Li12 | 1 | 0.887 0.152 0.745 | 3 | 2.184 | +0.816 | 5.12 | 1.07 |
| Li13 | 1 | 0.206 0.798 0.874 | 3 | 2.184 | +0.816 | 5.15 | 1.07 |
| Li14 | 1 | 0.541 0.428 0.133 | 3 | 2.185 | +0.815 | 5.09 | 1.07 |
| Li15 | 1 | 0.905 0.167 0.658 | 3 | 2.183 | +0.817 | 5.13 | 1.07 |
| Li16 | 1 | 0.244 0.824 0.442 | 3 | 2.186 | +0.814 | 5.25 | 1.08 |
| Li17 | 1 | 0.569 0.486 0.572 | 3 | 2.183 | +0.817 | 5.17 | 1.07 |
| Li18 | 1 | 0.582 0.475 0.486 | 3 | 2.184 | +0.816 | 5.12 | 1.07 |
| Li19 | 1 | 0.242 0.807 0.528 | 3 | 2.184 | +0.816 | 5.13 | 1.07 |
| Li20 | 1 | 0.856 0.115 0.005 | 3 | 2.184 | +0.816 | 5.13 | 1.07 |
| Zr1 | 1 | 0.237 0.782 0.268 | 12 | 12.763 | -0.763 | 34.84 | 2.03 |
| Zr2 | 1 | 0.235 0.782 0.350 | 12 | 12.719 | -0.719 | 34.50 | 2.02 |
| Ti | 1 | 0.568 0.449 0.309 | 12 | 11.507 | +0.493 | 15.63 | 1.55 |

The density also has 88 maxima away from the nuclei, whose 15.35 electrons a cell belong to no atom here. The largest holds 0.70.

For an error bar the charges were found again in r²SCAN with lighter settings: 500 eV, a 9×9×1 mesh, a grid of 48×48×800 points and no rVV10.

```
* Integrated atomic properties
# Integrable properties 1 to 4
# Id   cp   ncp   Name  Z   mult     Volume            Pop             Lap          electrons
  1    1    1      Li   3   --   3.46284714E+01  2.18279120E+00 -4.64537251E-02  2.18285945E+00
  2    2    2      Li   3   --   3.53206030E+01  2.18545761E+00 -3.60873671E-02  2.18599197E+00
  3    3    3      Li   3   --   3.46764453E+01  2.18236869E+00 -3.60477246E-02  2.18279273E+00
  4    4    4      Li   3   --   3.46147926E+01  2.18340704E+00 -4.57181911E-02  2.18322840E+00
  5    5    5      Li   3   --   3.26778944E+01  2.17201414E+00 -2.78639804E-02  2.17264394E+00
  6    6    6      Li   3   --   3.45426497E+01  2.18421360E+00 -4.46284626E-02  2.18370564E+00
  7    7    7      Li   3   --   3.48730860E+01  2.18424302E+00 -3.84263184E-02  2.18403671E+00
  8    8    8      Li   3   --   3.42010742E+01  2.18300871E+00 -4.18805474E-02  2.18312196E+00
  9    9    9      Li   3   --   3.48866817E+01  2.18395804E+00 -3.97661826E-02  2.18418572E+00
  10   10   10     Li   3   --   3.26473425E+01  2.17361028E+00 -4.28170602E-02  2.17301028E+00
  11   11   11     Li   3   --   3.48387876E+01  2.18529787E+00 -3.50387949E-02  2.18550389E+00
  12   12   12     Li   3   --   3.47099970E+01  2.18406025E+00 -3.40427269E-02  2.18487301E+00
  13   13   13     Li   3   --   3.47820170E+01  2.18229371E+00 -3.14242444E-02  2.18331133E+00
  14   14   14     Li   3   --   3.45072406E+01  2.18527466E+00 -3.75570212E-02  2.18506161E+00
  15   15   15     Li   3   --   3.47329651E+01  2.18410724E+00 -3.44692529E-02  2.18394878E+00
  16   16   16     Li   3   --   3.53886122E+01  2.18650019E+00 -2.29178718E-02  2.18606706E+00
  17   17   17     Li   3   --   3.47796939E+01  2.18211465E+00 -3.61430748E-02  2.18255779E+00
  18   18   18     Li   3   --   3.47006259E+01  2.18479048E+00 -4.26617864E-02  2.18491269E+00
  19   19   19     Li   3   --   3.44975204E+01  2.18219421E+00 -3.05837939E-02  2.18278702E+00
  20   20   20     Li   3   --   3.48168169E+01  2.18463769E+00 -3.37455118E-02  2.18534549E+00
  21   21   21     Ti   22  --   1.08817367E+02  2.09790719E+01 -1.61495352E-02  1.16010930E+01
  22   22   22     Zr   40  --   2.32228769E+02  3.91005952E+01  3.63705219E-02  1.26809030E+01
  23   23   23     Zr   40  --   2.31447274E+02  3.93614994E+01 -3.78986780E-01  1.26891060E+01
  24    --   --    ??   --  --   9.44160012E-01  2.76879319E-02  2.12490926E-01  2.76951182E-02
  25    --   --    ??   --  --   1.16684975E+00  3.45817859E-02  3.02158303E-01  3.45880797E-02
  26    --   --    ??   --  --   3.14013246E+00  9.17908703E-02 -4.15078549E-02  9.18661956E-02
  27    --   --    ??   --  --   4.80056533E+01  3.80913184E-01  3.51878386E-02  3.80104085E-01
  28    --   --    ??   --  --   3.97720842E+01  3.15929172E-01  4.18638395E-02  3.14918068E-01
  29    --   --    ??   --  --   5.42046759E+01  4.25979541E-01  4.78816511E-02  4.25568440E-01
  30    --   --    ??   --  --   2.20004760E+01  1.72117786E-01 -6.56656533E-03  1.71831207E-01
  31    --   --    ??   --  --   7.76824735E+00  6.14929119E-02  7.46648429E-03  6.13104078E-02
  32    --   --    ??   --  --   5.11852223E+01  3.99120813E-01  3.64999324E-02  4.00064311E-01
  33    --   --    ??   --  --   1.53489706E+01  1.20003862E-01  1.93936625E-02  1.19750319E-01
  34    --   --    ??   --  --   4.25582325E+01  3.31727258E-01  1.68857622E-03  3.30769602E-01
  35    --   --    ??   --  --   4.39249044E+01  3.43762738E-01  3.39937206E-02  3.43458106E-01
  36    --   --    ??   --  --   1.64095392E+01  1.27612748E-01  3.26668288E-03  1.27326326E-01
  37    --   --    ??   --  --   3.79116120E+01  2.96858135E-01  2.98770653E-02  2.96323844E-01
  38    --   --    ??   --  --   4.24851441E+00  3.39118528E-02 -7.41875463E-03  3.38065915E-02
  39    --   --    ??   --  --   3.70818647E+01  2.91659096E-01  1.81633144E-03  2.91029819E-01
  40    --   --    ??   --  --   3.69364008E+00  2.94623201E-02  3.83177267E-04  2.93725817E-02
  41    --   --    ??   --  --   2.59178011E+00  2.06827208E-02 -6.50028887E-04  2.06221774E-02
  42    --   --    ??   --  --   2.28812657E+00  1.82552826E-02  1.96701993E-05  1.82017845E-02
  43    --   --    ??   --  --   3.79152108E+01  2.95376858E-01  1.33144222E-02  2.95593974E-01
  44    --   --    ??   --  --   1.15474981E+01  9.00223547E-02  1.01913838E-02  9.00728141E-02
  45    --   --    ??   --  --   1.43543740E+00  1.14477988E-02  8.77824429E-06  1.14136490E-02
  46    --   --    ??   --  --   2.14918549E+00  1.71347057E-02 -2.37194201E-03  1.70791314E-02
  47    --   --    ??   --  --   9.38646025E+00  7.30546762E-02 -6.08951452E-04  7.31322021E-02
  48    --   --    ??   --  --   3.46210951E+01  2.69464449E-01  2.74039893E-02  2.69128806E-01
  49    --   --    ??   --  --   9.53645903E+00  7.45399574E-02  6.19472169E-03  7.44412872E-02
  50    --   --    ??   --  --   3.57271206E+01  2.78118166E-01  5.19833427E-06  2.78202227E-01
  51    --   --    ??   --  --   2.52410287E+01  1.96024111E-01 -7.14363091E-04  1.96201074E-01
  52    --   --    ??   --  --   3.88471919E+01  3.01555138E-01  6.54743060E-03  3.01866789E-01
  53    --   --    ??   --  --   4.48219430E-01  3.61720862E-03  6.82954965E-03  3.60517461E-03
  54    --   --    ??   --  --   3.00747222E+01  2.34288698E-01  9.00243455E-03  2.34280979E-01
  55    --   --    ??   --  --   3.17079371E+01  2.46006587E-01  6.70494448E-03  2.45636790E-01
  56    --   --    ??   --  --   1.92769796E+01  1.49712152E-01 -2.51804544E-04  1.49462158E-01
  57    --   --    ??   --  --   7.32230861E+00  5.69963984E-02  9.45388052E-03  5.68545064E-02
  58    --   --    ??   --  --   4.87071358E+01  3.79587223E-01  2.86065326E-02  3.79089925E-01
  59    --   --    ??   --  --   4.47732879E+01  3.37173948E-01  1.64654267E-02  3.36396947E-01
  60    --   --    ??   --  --   2.93428651E+00  2.30445104E-02  1.22474367E-02  2.30011016E-02
  61    --   --    ??   --  --   5.26112899E+01  4.04351632E-01  3.02326957E-02  4.04164651E-01
  62    --   --    ??   --  --   3.31422616E+01  2.57159442E-01  2.71678633E-02  2.57666302E-01
  63    --   --    ??   --  --   3.03972276E+01  2.34711925E-01  1.90962675E-02  2.34791058E-01
  64    --   --    ??   --  --   5.41844675E+01  4.18604389E-01  3.06447443E-02  4.19200099E-01
  65    --   --    ??   --  --   4.29410330E+00  3.37266588E-02 -8.01637287E-04  3.36118618E-02
  66    --   --    ??   --  --   3.57915862E+01  2.75989059E-01  3.82413834E-03  2.76139220E-01
  67    --   --    ??   --  --   2.37047775E+01  1.83191969E-01  6.81864481E-03  1.82807627E-01
  68    --   --    ??   --  --   4.49538284E+01  3.48060140E-01  7.64344086E-03  3.48989797E-01
  69    --   --    ??   --  --   2.00695460E+00  1.57905818E-02 -3.26855701E-05  1.57966038E-02
  70    --   --    ??   --  --   3.14672297E+00  2.47658645E-02  1.97258711E-06  2.47765724E-02
  71    --   --    ??   --  --   4.03987652E+01  3.12428782E-01 -8.87740448E-04  3.12292693E-01
  72    --   --    ??   --  --   6.65420118E-01  5.23633278E-03 -2.90842884E-06  5.23723256E-03
  73    --   --    ??   --  --   2.25286184E+00  1.77552148E-02 -2.69533093E-05  1.77596868E-02
  74    --   --    ??   --  --   2.55986780E+01  1.97874315E-01  1.32478665E-03  1.97468493E-01
  75    --   --    ??   --  --   3.86188840E+00  2.97344754E-02  9.79268754E-03  2.97312029E-02
  76    --   --    ??   --  --   1.96088141E+01  1.51431542E-01  4.96885833E-03  1.51215068E-01
  77    --   --    ??   --  --   5.45300177E+01  3.98024823E-01 -6.78788736E-03  3.97712837E-01
  78    --   --    ??   --  --   4.28092973E+01  3.29851887E-01  6.76485554E-03  3.30163342E-01
  79    --   --    ??   --  --   7.01405265E+00  5.48254191E-02  1.53511449E-04  5.47506187E-02
  80    --   --    ??   --  --   4.47942501E+00  3.51236564E-02 -4.29837416E-04  3.51004890E-02
  81    --   --    ??   --  --   1.87797941E+00  1.47119944E-02  7.16055304E-06  1.46839730E-02
  82    --   --    ??   --  --   7.16110718E-01  5.62657997E-03  2.21725325E-06  5.61517576E-03
  83    --   --    ??   --  --   2.11239087E+00  1.65992534E-02  3.07871336E-04  1.65654067E-02
  84    --   --    ??   --  --   2.66609534E+00  2.09391923E-02  1.08153576E-03  2.08985406E-02
  85    --   --    ??   --  --   7.76215271E-01  6.11462688E-03 -2.27056716E-06  6.11620224E-03
  86    --   --    ??   --  --   3.21793913E+00  2.48884947E-02  1.28855516E-02  2.49397851E-02
  87    --   --    ??   --  --   1.64243406E+00  1.28912049E-02  2.48412449E-06  1.28658853E-02
  88    --   --    ??   --  --   2.14204405E+00  1.67520534E-02  1.01681487E-05  1.67316177E-02
  89    --   --    ??   --  --   3.82328503E-01  2.99563305E-03  3.85162012E-06  2.98995350E-03
  90    --   --    ??   --  --   3.10301794E+00  2.43616576E-02 -9.79251993E-03  2.42906121E-02
  91    --   --    ??   --  --   3.38903335E-01  2.66241521E-03 -2.46683122E-04  2.65585346E-03
  92    --   --    ??   --  --   4.39431349E+01  3.39595756E-01  1.39802898E-02  3.39611226E-01
  93    --   --    ??   --  --   3.27590921E+00  2.57926476E-02  5.73881441E-03  2.57336309E-02
  94    --   --    ??   --  --   3.68071094E+01  2.83600231E-01  2.75188353E-02  2.83464880E-01
  95    --   --    ??   --  --   1.54663230E+00  1.21024783E-02  7.21762266E-06  1.20892406E-02
  96    --   --    ??   --  --   3.49639991E-01  2.77507584E-03  2.13763968E-05  2.77927901E-03
  97    --   --    ??   --  --   2.63367777E+01  2.02327164E-01 -7.67026981E-04  2.02047486E-01
  98    --   --    ??   --  --   9.02982228E+00  6.95803691E-02  4.05227795E-04  6.96559305E-02
  99    --   --    ??   --  --   2.46784396E+00  1.92775639E-02  3.79438276E-06  1.92525015E-02
  100   --   --    ??   --  --   1.38855256E+00  1.08311132E-02  4.20121966E-05  1.08176754E-02
  101   --   --    ??   --  --   2.88335133E+01  2.11535355E-01 -3.36334182E-03  2.11068911E-01
  102   --   --    ??   --  --   4.17107796E+01  3.21919897E-01  3.38940298E-02  3.22693472E-01
  103   --   --    ??   --  --   4.07826699E-01  3.18354595E-03  9.31716000E-07  3.17919328E-03
  104   --   --    ??   --  --   3.08592854E+01  2.37186934E-01  1.76446394E-03  2.37495827E-01
  105   --   --    ??   --  --   2.35986942E+00  1.84104417E-02 -1.07248144E-02  1.83783528E-02
  106   --   --    ??   --  --   1.61578837E+00  1.25567260E-02  3.20402911E-05  1.25862480E-02
  107   --   --    ??   --  --   2.08293567E+00  1.62221592E-02  3.03488117E-06  1.62360650E-02
  108   --   --    ??   --  --   2.71344844E+00  2.10935858E-02  4.96418959E-04  2.10738085E-02
  109   --   --    ??   --  --   2.95667249E+01  2.27853478E-01 -3.64818064E-03  2.28330793E-01
  110   --   --    ??   --  --   8.51225725E+00  6.56505393E-02  8.58502691E-04  6.56399581E-02
  111   --   --    ??   --  --   7.11794062E+00  5.48534527E-02  7.65262505E-03  5.48487440E-02
  112   --   --    ??   --  --   1.64133572E+00  1.27476155E-02  5.95102975E-05  1.27740675E-02
  113   --   --    ??   --  --   2.25333062E+00  1.75145675E-02 -1.89242772E-03  1.74893578E-02
  114   --   --    ??   --  --   1.04132380E+01  8.02659457E-02  1.30010176E-04  8.04307906E-02
  115   --   --    ??   --  --   1.29786014E+00  1.01235310E-02  1.86006142E-06  1.01334767E-02
  116   --   --    ??   --  --   5.24529016E-01  4.08983484E-03  7.73612158E-07  4.09303967E-03
  117   --   --    ??   --  --   3.76886059E-01  2.93400190E-03  3.24688837E-06  2.94009585E-03
  118   --   --    ??   --  --   1.74422071E+00  1.36006406E-02  1.43585128E-04  1.36133601E-02
  119   --   --    ??   --  --   9.04425945E+00  7.01865231E-02 -2.20840281E-03  7.00799189E-02
  120   --   --    ??   --  --   8.69772685E-01  6.78337068E-03 -4.35500231E-07  6.78975970E-03
  121   --   --    ??   --  --   4.39114788E-01  3.42260341E-03  1.01231658E-03  3.41992997E-03
  122   --   --    ??   --  --   1.24123561E+00  9.58985479E-03  7.45341979E-03  9.56863109E-03
  123   --   --    ??   --  --   1.16092132E+00  8.96574705E-03  1.01542749E-02  8.94408682E-03
  124   --   --    ??   --  --   8.22218211E-01  6.36479635E-03  3.29662345E-03  6.35960522E-03
  125   --   --    ??   --  --   1.53760655E+00  1.19825341E-02  1.92447995E-05  1.19936563E-02
  126   --   --    ??   --  --   3.91267018E+00  3.03288242E-02 -1.13122516E-02  3.03163690E-02
  127   --   --    ??   --  --   1.27459420E+00  9.93162111E-03  2.21509065E-06  9.94093902E-03
  128   --   --    ??   --  --   3.67414807E+00  2.87122677E-02 -2.46768790E-04  2.88016339E-02
  129   --   --    ??   --  --   4.91360149E+00  3.82591116E-02 -1.13455056E-04  3.81666169E-02
  130   --   --    ??   --  --   1.82872468E+00  1.41954710E-02 -7.44574657E-06  1.42092496E-02
  131   --   --    ??   --  --   1.96729724E+00  1.52938532E-02  2.96309526E-06  1.52651841E-02
  132   --   --    ??   --  --   6.37955501E+00  4.98348180E-02 -6.71314219E-03  4.99047018E-02
  133   --   --    ??   --  --   1.02126188E+00  7.94425434E-03  8.83446538E-07  7.95517241E-03
  134   --   --    ??   --  --   1.05853866E+00  8.27084336E-03 -2.54825096E-06  8.29621373E-03
  135   --   --    ??   --  --   9.23829232E-01  7.18148227E-03  1.20822639E-06  7.18824845E-03
  136   --   --    ??   --  --   1.20373543E+00  9.33803664E-03  2.63834648E-07  9.31899317E-03
  137   --   --    ??   --  --   4.06988639E+00  3.17349747E-02 -2.06441519E-04  3.17002220E-02
  138   --   --    ??   --  --   7.63571794E-01  5.91607340E-03 -1.79429920E-06  5.90399643E-03
  139   --   --    ??   --  --   1.02340348E+00  7.99551778E-03 -2.59318261E-06  8.02105309E-03
  140   --   --    ??   --  --   5.55718712E+00  4.28903255E-02  2.47849011E-03  4.28734528E-02
  141   --   --    ??   --  --   4.55294855E+00  3.55564096E-02  2.61265146E-04  3.56001755E-02
  142   --   --    ??   --  --   6.07053262E+00  4.67160105E-02 -4.10038937E-03  4.67065795E-02
  143   --   --    ??   --  --   9.71765646E-01  7.51017513E-03  1.73192307E-03  7.52769103E-03
  144   --   --    ??   --  --   1.77659415E+00  1.38094087E-02 -2.82069971E-04  1.38126565E-02
  145   --   --    ??   --  --   6.93766898E+00  5.33447984E-02  1.00215982E-02  5.32510172E-02
  146   --   --    ??   --  --   2.82416240E-01  2.19259672E-03  7.52459104E-07  2.18820095E-03
  147   --   --    ??   --  --   5.76735779E+00  4.27358595E-02  9.76141391E-03  4.26406048E-02
  148   --   --    ??   --  --   2.18275469E+00  1.68985713E-02  1.24485439E-05  1.69446408E-02
  149   --   --    ??   --  --   5.84644354E+00  4.51485832E-02  3.78261185E-03  4.52834816E-02
  150   --   --    ??   --  --   1.88416530E+00  1.45795195E-02  8.26379896E-06  1.46185292E-02
  151   --   --    ??   --  --   1.05887444E+00  8.26145531E-03 -3.09912904E-06  8.26675814E-03
  152   --   --    ??   --  --   3.31943076E+01  2.54653204E-01  7.60075565E-03  2.54290527E-01
  153   --   --    ??   --  --   4.76062510E+00  3.68524046E-02  7.22804160E-04  3.69621620E-02
  154   --   --    ??   --  --   4.77598499E-01  3.70819802E-03 -4.94995136E-06  3.71352567E-03
  155   --   --    ??   --  --   5.69146988E-01  4.42028432E-03 -5.11382183E-05  4.42748044E-03
  156   --   --    ??   --  --   5.19569392E+00  3.81270789E-02 -1.11844845E-04  3.81076451E-02
  157   --   --    ??   --  --   6.47342018E+00  4.79231026E-02  1.04284130E-02  4.78169585E-02
  158   --   --    ??   --  --   1.29730124E+00  1.00294290E-02  1.16297241E-05  1.00362642E-02
  159   --   --    ??   --  --   1.47312863E+00  1.14722373E-02  1.46825364E-02  1.14545593E-02
  160   --   --    ??   --  --   6.65198330E-01  5.13536201E-03 -7.46400257E-04  5.14765419E-03
  161   --   --    ??   --  --   1.29159396E+00  1.00376965E-02 -2.56027015E-03  1.00262642E-02
  162   --   --    ??   --  --   4.10461321E-01  3.18910213E-03  9.20037051E-07  3.18486326E-03
  163   --   --    ??   --  --   9.58483693E-01  7.44371677E-03 -3.45809785E-06  7.43353381E-03
  164   --   --    ??   --  --   4.69653630E+00  3.45303243E-02  6.78293208E-03  3.45151057E-02
  165   --   --    ??   --  --   5.50423803E+00  4.25827540E-02  4.12749033E-04  4.27183227E-02
  166   --   --    ??   --  --   6.62790125E-01  5.09967392E-03  6.54515233E-03  5.11125304E-03
  167   --   --    ??   --  --   1.48843527E+00  1.15790228E-02  1.57830770E-03  1.15615849E-02
  168   --   --    ??   --  --   1.76258226E+00  1.36165643E-02  4.48416795E-05  1.36254214E-02
  169   --   --    ??   --  --   1.27787146E+00  9.84767081E-03 -2.17955371E-03  9.85710067E-03
  170   --   --    ??   --  --   1.74723135E+00  1.35139065E-02  7.87138819E-07  1.35525575E-02
  171   --   --    ??   --  --   8.52732274E-01  6.59843719E-03  2.72402258E-06  6.61716485E-03
  172   --   --    ??   --  --   1.31139397E+00  1.01493439E-02 -3.97364222E-06  1.01769404E-02
  173   --   --    ??   --  --   3.78464101E-01  2.92478841E-03 -3.31360605E-06  2.93176626E-03
  174   --   --    ??   --  --   4.39993379E-01  3.40148170E-03 -1.03423667E-06  3.40464857E-03
  175   --   --    ??   --  --   2.65420054E+00  2.05266227E-02 -2.05441902E-04  2.05772022E-02
  176   --   --    ??   --  --   2.77126977E-01  2.14476285E-03 -1.68190773E-06  2.15113601E-03
  177   --   --    ??   --  --   1.95501697E+01  1.45086120E-01 -3.51384854E-02  1.45034717E-01
  178   --   --    ??   --  --   7.93320927E-01  6.09352074E-03  9.44822548E-04  6.07321804E-03
  179   --   --    ??   --  --   7.21570439E+00  5.58876813E-02 -2.81898464E-03  5.59042167E-02
  180   --   --    ??   --  --   1.89228716E+00  1.47512610E-02 -7.47411854E-04  1.47841160E-02
  181   --   --    ??   --  --   5.51879043E+00  4.24801879E-02  1.54242959E-03  4.24633001E-02
  182   --   --    ??   --  --   1.00046357E+00  7.77655029E-03  9.86328919E-06  7.79528648E-03
  183   --   --    ??   --  --   5.72619583E-01  4.43917617E-03 -5.94210786E-06  4.43584251E-03
  184   --   --    ??   --  --   9.45805073E-01  7.35084889E-03  1.73573573E-04  7.36831987E-03
  185   --   --    ??   --  --   1.31110756E+00  1.02168328E-02 -9.90662318E-03  1.02043659E-02
  186   --   --    ??   --  --   3.29557719E+00  2.53801243E-02 -2.33588724E-04  2.53491467E-02
  187   --   --    ??   --  --   1.38521202E+00  1.07070972E-02  3.65626185E-06  1.07111530E-02
  188   --   --    ??   --  --   8.47807608E-01  6.58365009E-03  9.89793851E-05  6.57689079E-03
  189   --   --    ??   --  --   2.87422702E+00  2.22196455E-02 -5.14514423E-05  2.21791748E-02
  190   --   --    ??   --  --   9.04819654E-01  6.98231749E-03  2.21853434E-06  6.98556542E-03
  191   --   --    ??   --  --   3.92242597E-01  3.02579504E-03  9.53654860E-07  3.02734682E-03
  192   --   --    ??   --  --   9.33531426E-01  7.17411353E-03 -4.85272950E-03  7.15931627E-03
  193   --   --    ??   --  --   2.40380035E+01  1.79112097E-01  7.33462949E-04  1.78718049E-01
  194   --   --    ??   --  --   7.09636514E-01  5.45500940E-03  4.18263223E-03  5.44426477E-03
  195   --   --    ??   --  --   1.66421024E-01  1.28311341E-03 -2.72443000E-06  1.28253959E-03
  196   --   --    ??   --  --   1.52652644E+00  1.18613780E-02 -4.49361190E-04  1.18951874E-02
  197   --   --    ??   --  --   8.38818981E-01  6.48360273E-03  4.94715596E-07  6.47233814E-03
  198   --   --    ??   --  --   9.02851400E-01  6.97688724E-03 -1.45942050E-06  6.96607879E-03
  199   --   --    ??   --  --   1.02975074E+00  7.96630051E-03 -1.57544362E-06  7.95364195E-03
  200   --   --    ??   --  --   8.43863393E-01  6.52116777E-03  1.53121757E-06  6.51048078E-03
  201   --   --    ??   --  --   1.84515746E+00  1.42385740E-02 -3.07018870E-05  1.42539690E-02
  202   --   --    ??   --  --   1.43826790E+00  1.10996897E-02 -6.37512601E-06  1.11108374E-02
  203   --   --    ??   --  --   1.25801883E+00  9.71142572E-03 -2.49603433E-06  9.72278542E-03
  204   --   --    ??   --  --   1.85613516E+00  1.43619917E-02 -1.59508902E-05  1.43412122E-02
  205   --   --    ??   --  --   7.16046856E-01  5.54309137E-03  9.58510392E-04  5.55926598E-03
  206   --   --    ??   --  --   8.02609451E-01  6.21607508E-03  2.38832683E-05  6.23331619E-03
  207   --   --    ??   --  --   1.03525425E+00  7.93195222E-03  1.24480254E-02  7.93100232E-03
  208   --   --    ??   --  --   2.13102610E+00  1.64196650E-02 -2.72966394E-04  1.64475490E-02
  209   --   --    ??   --  --   7.66503977E-01  5.90037902E-03 -2.29489009E-03  5.90936941E-03
  210   --   --    ??   --  --   5.39057936E-01  4.13339994E-03  1.53953225E-03  4.13217857E-03
  211   --   --    ??   --  --   6.84903032E-01  5.29778378E-03  1.43438737E-05  5.30697897E-03
  212   --   --    ??   --  --   5.48094348E-01  4.23398483E-03 -7.94286382E-06  4.22653512E-03
  213   --   --    ??   --  --   6.90942393E-01  5.34063227E-03 -1.15866577E-05  5.33130163E-03
  214   --   --    ??   --  --   4.74472183E+00  3.63581225E-02 -6.90990686E-03  3.63895129E-02
  215   --   --    ??   --  --   2.77484979E-01  2.13394039E-03  4.53234627E-04  2.13283808E-03
  216   --   --    ??   --  --   1.39079145E+00  1.07838601E-02 -6.18394953E-04  1.08022872E-02
  217   --   --    ??   --  --   8.27521296E-01  6.34548157E-03  5.31089050E-03  6.34523019E-03
  218   --   --    ??   --  --   2.24616569E-01  1.72452100E-03 -9.43333776E-04  1.72282775E-03
  219   --   --    ??   --  --   8.74216099E-01  6.76172499E-03 -1.17320710E-04  6.77289400E-03
  220   --   --    ??   --  --   2.24280821E+00  1.73129273E-02  4.07284605E-04  1.73250340E-02
  221   --   --    ??   --  --   1.22582435E+00  9.50826666E-03 -1.02070522E-06  9.49572188E-03
  222   --   --    ??   --  --   1.80255813E+00  1.39076397E-02 -7.32783244E-05  1.39166520E-02
  223   --   --    ??   --  --   8.20054670E-01  6.33568446E-03  2.91552302E-06  6.34598390E-03
  224   --   --    ??   --  --   1.24337109E-01  9.60607214E-04 -1.26055124E-06  9.59037603E-04
  225   --   --    ??   --  --   8.33650895E-01  6.37160655E-03  1.10583460E-03  6.38002415E-03
  226   --   --    ??   --  --   1.40697407E+00  1.08245677E-02 -1.73237063E-05  1.08389794E-02
  227   --   --    ??   --  --   1.10619419E+00  8.52929496E-03 -3.29142434E-04  8.53317789E-03
  228   --   --    ??   --  --   1.19374055E+00  9.17782847E-03 -3.33404855E-08  9.18943007E-03
  229   --   --    ??   --  --   5.96270036E-01  4.61246813E-03 -4.28150156E-06  4.60605826E-03
  230   --   --    ??   --  --   3.60299873E-01  2.77084212E-03 -3.72454586E-07  2.77438558E-03
  231   --   --    ??   --  --   8.54320223E-01  6.60582544E-03 -5.12294511E-06  6.59624019E-03
  232   --   --    ??   --  --   2.47526336E+00  1.89626758E-02 -7.23559917E-04  1.89914351E-02
  233   --   --    ??   --  --   3.90756646E+00  2.98416932E-02 -3.07093646E-03  2.98896613E-02
  234   --   --    ??   --  --   2.45261771E+00  1.88470267E-02 -4.87805416E-05  1.88706711E-02
  235   --   --    ??   --  --   4.78351264E-01  3.68291676E-03 -3.05550216E-06  3.67833181E-03
  236   --   --    ??   --  --   5.67772150E-01  4.38063583E-03  3.37120329E-05  4.38906374E-03
  237   --   --    ??   --  --   9.77615546E-01  7.53113741E-03 -8.88230065E-06  7.52130505E-03
  238   --   --    ??   --  --   5.43968957E+00  4.15996513E-02 -2.24256438E-03  4.16536596E-02
  239   --   --    ??   --  --   5.21184298E+00  3.97960048E-02  3.63689452E-03  3.98497729E-02
  240   --   --    ??   --  --   1.19114317E+00  9.21149334E-03  5.04300893E-06  9.22451004E-03
  241   --   --    ??   --  --   8.91282055E-01  6.88127930E-03  2.14533500E-05  6.88757794E-03
  242   --   --    ??   --  --   2.47998174E-01  1.91070580E-03  3.59149016E-04  1.90680087E-03
  243   --   --    ??   --  --   1.67481776E+00  1.28499192E-02  3.98052283E-06  1.28345662E-02
  244   --   --    ??   --  --   1.46240198E+00  1.12269745E-02  5.06138483E-06  1.12142637E-02
  245   --   --    ??   --  --   3.44606565E-01  2.64746920E-03  7.21076331E-08  2.64399850E-03
  246   --   --    ??   --  --   7.66812514E-01  5.84130011E-03  2.75231905E-03  5.84761865E-03
  247   --   --    ??   --  --   7.97335286E-01  6.07763775E-03 -2.56146662E-03  6.07517272E-03
  248   --   --    ??   --  --   8.95816903E-01  6.81258120E-03 -2.54307778E-04  6.81015233E-03
  249   --   --    ??   --  --   9.12888038E-01  6.95810193E-03  5.68598704E-04  6.96208945E-03
  250   --   --    ??   --  --   1.46504892E+00  1.13041314E-02  4.38838036E-05  1.12891856E-02
  251   --   --    ??   --  --   5.74448109E-01  4.45141092E-03 -1.43492243E-03  4.45730986E-03
  252   --   --    ??   --  --   4.27362251E-01  3.24743223E-03  6.08071873E-03  3.25092836E-03
  253   --   --    ??   --  --   4.42758718E+00  3.37336329E-02  3.03040568E-03  3.38174581E-02
  254   --   --    ??   --  --   8.48353357E-01  6.53609824E-03  4.34328351E-06  6.52765008E-03
  255   --   --    ??   --  --   7.92666156E-01  6.10580528E-03  1.47853511E-05  6.09786382E-03
  256   --   --    ??   --  --   3.44171484E-01  2.62560451E-03 -4.19162255E-05  2.62883429E-03
  257   --   --    ??   --  --   4.36272055E+00  3.32697831E-02 -2.76422615E-03  3.32762537E-02
  258   --   --    ??   --  --   6.04324882E-01  4.60159900E-03 -1.17204387E-03  4.61243779E-03
  259   --   --    ??   --  --   2.60540433E+00  1.98783255E-02 -1.29862330E-03  1.99064829E-02
  260   --   --    ??   --  --   7.20301188E-01  5.47498417E-03 -2.47135823E-03  5.48788472E-03
  261   --   --    ??   --  --   3.84964051E-01  2.94128943E-03  1.29068018E-03  2.94560660E-03
  262   --   --    ??   --  --   2.33195801E+00  1.77617649E-02  6.80154592E-04  1.78007628E-02
  263   --   --    ??   --  --   2.64587053E+00  2.01715794E-02 -2.09624558E-04  2.01646923E-02
  264   --   --    ??   --  --   2.17870637E-01  1.66743825E-03  2.32362307E-03  1.67284605E-03
  265   --   --    ??   --  --   6.51511219E-01  4.94470814E-03 -8.95900335E-04  4.95146961E-03
  266   --   --    ??   --  --   1.05082969E-01  7.97888732E-04  5.98080977E-03  7.97147764E-04
  267   --   --    ??   --  --   3.31763328E-02  2.48577521E-04  2.84551148E-03  2.48942977E-04
  268   --   --    ??   --  --   2.54873955E+00  1.79597809E-02  3.01594036E-02  1.79194562E-02
  269   --   --    ??   --  --   1.64876067E+00  1.14347520E-02 -5.83875920E-02  1.14122728E-02
------------------------------------------------------------------------------------------------
  Sum                            3.23780138E+03  1.58471898E+02  3.96481459E-13  9.60000029E+01
```

critic2 took 9.4 s, reading the grids included, with 16 threads (Intel(R) Xeon(R) Processor @ 2.80GHz).

The error bar is the size of the change in each element's mean. It covers the settings, but neither the functional nor the choice of how to divide space.

| Element | First run (e) | Lighter settings (e) | ± |
| --- | --- | --- | --- |
| Li | +0.817 | +0.817 | 0.000 |
| Zr | -0.741 | -0.685 | 0.056 |
| Ti | +0.493 | +0.399 | 0.094 |

Hirshfeld's rule divides space otherwise. It shares the density at each point among the atoms in proportion to their free, neutral densities, and usually gives smaller charges. Here it was applied to the smooth valence density of the first run.

```
* Integrated atomic properties
# Integrable properties 1 to 4
# Id   cp   ncp   Name  Z   mult     Volume            Pop             Lap          electrons
  1    1    1      Li   3   --   1.40362750E+02  3.00068691E+00 -1.15760097E-04  3.00063870E+00
  2    2    2      Li   3   --   1.41707869E+02  2.99571068E+00  5.44518339E-03  2.99561537E+00
  3    3    3      Li   3   --   1.40349479E+02  3.00021424E+00 -4.68781617E-06  2.99959988E+00
  4    4    4      Li   3   --   1.39808746E+02  3.00028430E+00  9.06902071E-05  2.99995570E+00
  5    5    5      Li   3   --   1.22055165E+02  2.98994980E+00  1.51159161E-01  2.98460847E+00
  6    6    6      Li   3   --   1.39006761E+02  2.99884439E+00  6.39433818E-05  2.99902586E+00
  7    7    7      Li   3   --   1.40350422E+02  2.99957655E+00  6.26315485E-05  2.99940696E+00
  8    8    8      Li   3   --   1.38004564E+02  3.00100491E+00  2.36916260E-04  3.00088747E+00
  9    9    9      Li   3   --   1.40661268E+02  3.00023691E+00 -8.06828341E-05  2.99965876E+00
  10   10   10     Li   3   --   1.21959056E+02  2.98954713E+00  1.51155481E-01  2.98521295E+00
  11   11   11     Li   3   --   1.39627948E+02  2.99976261E+00  9.67288545E-05  2.99987539E+00
  12   12   12     Li   3   --   1.39412847E+02  3.00156948E+00 -4.71915700E-05  3.00070931E+00
  13   13   13     Li   3   --   1.40615952E+02  3.00049556E+00 -9.17353272E-05  3.00023110E+00
  14   14   14     Li   3   --   1.38426670E+02  3.00265230E+00  4.94634843E-04  3.00278421E+00
  15   15   15     Li   3   --   1.39788935E+02  3.00131654E+00  6.90294641E-05  2.99997535E+00
  16   16   16     Li   3   --   1.41912052E+02  2.99543403E+00  5.74933291E-03  2.99583801E+00
  17   17   17     Li   3   --   1.40869872E+02  2.99816976E+00 -1.24015810E-04  2.99804325E+00
  18   18   18     Li   3   --   1.39503096E+02  3.00268454E+00  3.89337810E-04  3.00260173E+00
  19   19   19     Li   3   --   1.39656371E+02  3.00087345E+00  1.53628409E-04  3.00073598E+00
  20   20   20     Li   3   --   1.39661946E+02  3.00064869E+00 -1.36770718E-04  3.00073867E+00
  21   21   21     Ti   22  --   1.22528925E+02  2.15150175E+01 -1.37100580E-01  1.19872394E+01
  22   22   22     Zr   40  --   1.75762342E+02  3.89799285E+01 -8.90124637E-02  1.20234485E+01
  23   23   23     Zr   40  --   1.75768347E+02  3.87319767E+01 -8.84528118E-02  1.20231686E+01
------------------------------------------------------------------------------------------------
  Sum                            3.23780138E+03  1.59206585E+02 -9.36554584E-11  9.59999996E+01
```

critic2 took 43.3 s, reading the grids included, with 16 threads (AMD EPYC).

| Element | Valence | Mean N | Hirshfeld charge (e) | Bader charge (e) |
| --- | --- | --- | --- | --- |
| Li | 3 | 2.998 | +0.002 | +0.817 |
| Zr | 12 | 12.023 | -0.023 | -0.741 |
| Ti | 12 | 11.987 | +0.013 | +0.493 |

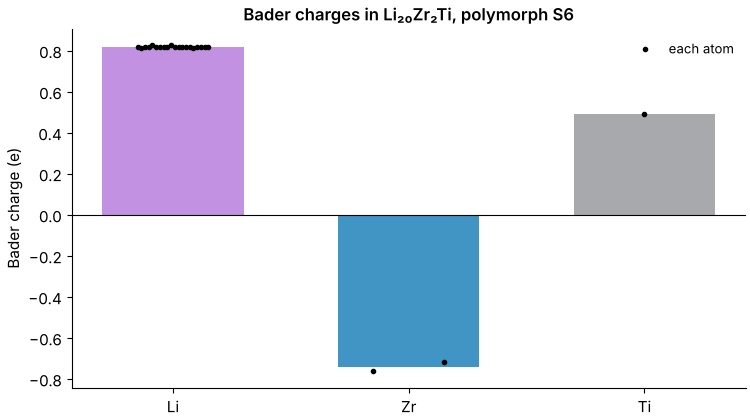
The Bader charge of each atom (dots) and each element's mean (bars).

Neighbours are pairs with no third atom in the sphere that they span, and within 1.2 times either atom's nearest distance, with each distance scaled by the two covalent radii. A contact with under a fifth of the density of the densest one between the same elements is left out, as is one whose line dips twice. Along each pair's straight line the density of all electrons was interpolated, and its least value found. That lies close to the bond critical point of an unbent bond. It is low where closed shells touch, and higher where electrons are shared. Its place divides the distance into two radii.

| Pair | Distance (Å) | In the cell | Least density (e/Å³) | First radius (Å) | Second radius (Å) |
| --- | --- | --- | --- | --- | --- |
| Zr1–Zr1 | 3.104 | 1 | 0.195 | 1.55 | 1.55 |
| Zr2–Zr2 | 3.104 | 1 | 0.195 | 1.55 | 1.55 |
| Zr1–Zr1 | 3.105 | 1 | 0.195 | 1.55 | 1.55 |
| Zr2–Zr2 | 3.105 | 1 | 0.195 | 1.55 | 1.55 |
| Zr1–Zr1 | 3.106 | 1 | 0.195 | 1.55 | 1.55 |
| Zr2–Zr2 | 3.106 | 1 | 0.195 | 1.55 | 1.55 |
| Zr1–Ti | 2.966 | 1 | 0.193 | 1.54 | 1.42 |
| Zr2–Ti | 2.967 | 2 | 0.193 | 1.54 | 1.42 |
| Zr2–Ti | 2.968 | 1 | 0.193 | 1.54 | 1.42 |
| Zr1–Ti | 2.969 | 1 | 0.193 | 1.54 | 1.43 |
| Zr1–Ti | 2.970 | 1 | 0.193 | 1.54 | 1.43 |
| Ti–Ti | 3.104 | 1 | 0.163 | 1.55 | 1.55 |
| Ti–Ti | 3.105 | 1 | 0.163 | 1.55 | 1.55 |
| Ti–Ti | 3.106 | 1 | 0.163 | 1.55 | 1.55 |
| Li5–Zr1 | 3.245 | 1 | 0.072 | 0.97 | 2.27 |
| Li10–Zr2 | 3.249 | 1 | 0.072 | 0.97 | 2.27 |
| Li5–Zr1 | 3.252 | 1 | 0.072 | 0.98 | 2.28 |
| Li10–Zr2 | 3.252 | 1 | 0.072 | 0.98 | 2.28 |
| Li5–Zr1 | 3.260 | 1 | 0.072 | 0.98 | 2.28 |
| Li10–Zr2 | 3.262 | 1 | 0.072 | 0.98 | 2.28 |
| Li10–Li16 | 3.066 | 1 | 0.046 | 1.07 | 1.99 |
| Li2–Li5 | 3.119 | 1 | 0.046 | 2.03 | 1.09 |
| Li2–Li5 | 3.151 | 1 | 0.046 | 2.08 | 1.07 |
| Li2–Li5 | 3.152 | 1 | 0.046 | 2.08 | 1.07 |
| Li10–Li16 | 3.159 | 1 | 0.046 | 1.07 | 2.08 |
| Li10–Li16 | 3.180 | 1 | 0.046 | 1.08 | 2.10 |

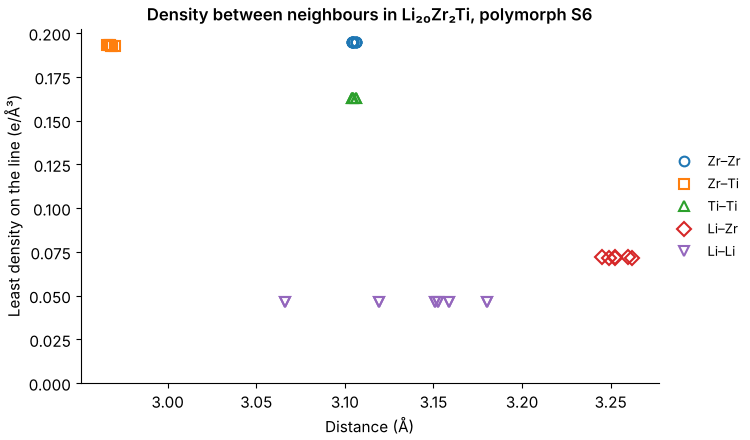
The least electron density on the straight line between each pair of neighbours, against their distance.

This is the density in e/Å³ along the densest contact of each pair of elements, against the share of the way from the first atom to the second.

| Share | Zr–Zr, 3.10 Å | Zr–Ti, 2.97 Å | Ti–Ti, 3.11 Å | Li–Zr, 3.24 Å | Li–Li, 3.07 Å |
| --- | --- | --- | --- | --- | --- |
| 0.15 | 6.75 | 7.63 | 7.12 | 0.632 | 0.811 |
| 0.20 | 3.55 | 3.91 | 3.05 | 0.169 | 0.211 |
| 0.25 | 1.76 | 2.02 | 1.14 | 0.0818 | 0.0764 |
| 0.30 | 0.812 | 0.953 | 0.459 | 0.0719 | 0.0501 |
| 0.35 | 0.412 | 0.472 | 0.247 | 0.076 | 0.0465 |
| 0.40 | 0.261 | 0.284 | 0.185 | 0.0825 | 0.0474 |
| 0.45 | 0.208 | 0.216 | 0.167 | 0.09 | 0.0486 |
| 0.50 | 0.195 | 0.195 | 0.163 | 0.0999 | 0.0493 |
| 0.55 | 0.208 | 0.197 | 0.167 | 0.118 | 0.0494 |
| 0.60 | 0.261 | 0.223 | 0.185 | 0.162 | 0.0489 |
| 0.65 | 0.411 | 0.314 | 0.247 | 0.281 | 0.0485 |
| 0.70 | 0.813 | 0.599 | 0.459 | 0.605 | 0.0519 |
| 0.75 | 1.76 | 1.44 | 1.14 | 1.43 | 0.0773 |
| 0.80 | 3.55 | 3.61 | 3.05 | 3.13 | 0.209 |
| 0.85 | 6.75 | 7.71 | 7.12 | 6.05 | 0.803 |

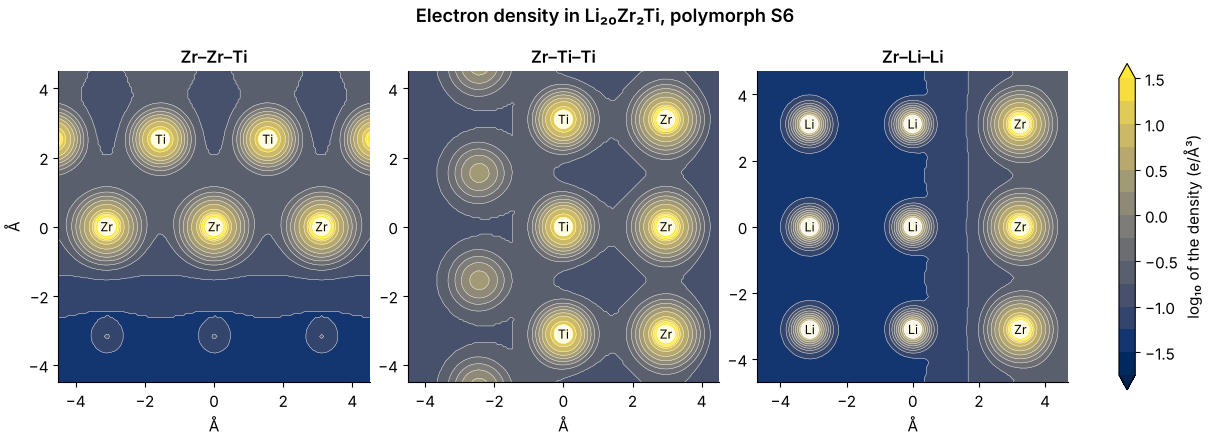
The density of all electrons in planes through Zr–Zr–Ti, Zr–Ti–Ti and Zr–Li–Li, with contours a quarter of a decade apart. Atoms within 0.35 Å of a plane are labelled.

The electron localisation function, ELF, is near 1 where electrons pair, 0.5 in a uniform gas, and near 0 between closed shells. It was found from the smooth valence orbitals on a grid of 20×20×350 points, so it is only qualitative near a nucleus, and means nothing inside the cores. These are its values along the same lines.

| Share | Zr–Zr | Zr–Ti | Ti–Ti | Li–Zr | Li–Li |
| --- | --- | --- | --- | --- | --- |
| 0.25 | 0.76 | 0.78 | 0.50 | 0.03 | 0.02 |
| 0.30 | 0.49 | 0.53 | 0.19 | 0.09 | 0.02 |
| 0.35 | 0.24 | 0.25 | 0.10 | 0.31 | 0.11 |
| 0.40 | 0.16 | 0.14 | 0.14 | 0.43 | 0.35 |
| 0.45 | 0.19 | 0.15 | 0.25 | 0.37 | 0.48 |
| 0.50 | 0.23 | 0.20 | 0.35 | 0.26 | 0.53 |
| 0.55 | 0.19 | 0.18 | 0.25 | 0.14 | 0.51 |
| 0.60 | 0.16 | 0.12 | 0.14 | 0.10 | 0.36 |
| 0.65 | 0.24 | 0.12 | 0.10 | 0.18 | 0.12 |
| 0.70 | 0.50 | 0.25 | 0.19 | 0.43 | 0.03 |
| 0.75 | 0.76 | 0.56 | 0.50 | 0.73 | 0.02 |

| Pair | Mean ELF where the density is least |
| --- | --- |
| Zr–Zr | 0.23 |
| Zr–Ti | 0.20 |
| Ti–Ti | 0.34 |
| Li–Zr | 0.09 |
| Li–Li | 0.11 |

Its maxima above 0.6 that lie over 0.45 Å from every nucleus mark bonding pairs, lone pairs, or the closed outer shell of an anion or a cation. One this close to a heavy atom can lie inside its core. In a void with almost no density the function is unreliable. This is the highest beside each site.

| Nearest site | ELF | Fractional position | Distance (Å) | Next nearest | Its distance (Å) |
| --- | --- | --- | --- | --- | --- |
| Zr1 | 0.87 | 0.250 0.800 0.257 | 0.62 | Li5 | 2.72 |
| Zr2 | 0.87 | 0.250 0.800 0.360 | 0.56 | Li10 | 2.77 |
| Ti | 0.84 | 0.650 0.350 0.309 | 0.49 | Zr1 | 2.82 |
| Li14 | 0.77 | 0.050 0.450 0.131 | 1.55 | Li8 | 2.52 |
| Li16 | 0.76 | 0.750 0.850 0.440 | 1.54 | Li10 | 2.67 |
| Li5 | 0.75 | 0.950 0.150 0.240 | 2.00 | Zr1 | 2.34 |
| Li18 | 0.75 | 0.550 0.950 0.483 | 1.54 | Li16 | 2.48 |
| Li2 | 0.75 | 0.400 0.100 0.177 | 1.55 | Li5 | 2.67 |
| Li10 | 0.75 | 0.900 0.150 0.380 | 1.98 | Zr2 | 2.41 |
| Li17 | 0.74 | 0.600 0.000 0.571 | 1.55 | Li19 | 2.66 |
| Li8 | 0.74 | 0.350 0.100 0.089 | 1.54 | Li6 | 2.53 |
| Li19 | 0.74 | 0.250 0.300 0.526 | 1.53 | Li18 | 2.48 |
| Li20 | 0.73 | 0.350 0.100 0.006 | 1.55 | Li6 | 2.58 |
| Li15 | 0.73 | 0.900 0.650 0.654 | 1.53 | Li1 | 2.43 |
| Li1 | 0.73 | 0.300 0.350 0.614 | 1.56 | Li17 | 2.55 |
| Li11 | 0.73 | 0.250 0.350 0.706 | 1.53 | Li12 | 2.44 |
| Li9 | 0.73 | 0.250 0.850 0.937 | 2.00 | Li7 | 2.13 |
| Li4 | 0.73 | 0.250 0.350 0.791 | 1.52 | Li3 | 2.50 |
| Li6 | 0.73 | 0.050 0.450 0.051 | 1.51 | Li8 | 2.43 |
| Li13 | 0.73 | 0.200 0.300 0.877 | 1.55 | Li9 | 2.51 |
| Li7 | 0.73 | 0.250 0.850 0.943 | 1.93 | Li9 | 2.20 |
| Li12 | 0.72 | 0.900 0.650 0.743 | 1.53 | Li11 | 2.53 |
| Li3 | 0.71 | 0.350 0.100 0.831 | 1.55 | Li13 | 2.60 |

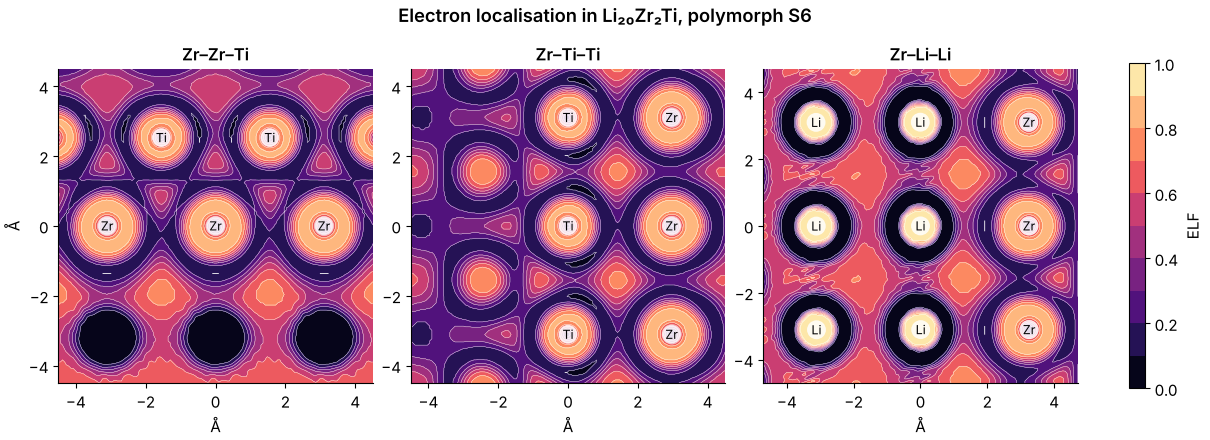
The electron localisation function of the valence electrons in planes through Zr–Zr–Ti, Zr–Ti–Ti and Zr–Li–Li. Atoms within 0.35 Å of a plane are labelled, and values inside their cores mean nothing. Any specks or ragged edges where the density is low are numerical noise.

VASP averages an electron's electrostatic energy in the smooth density over a small sphere round each nucleus. Between atoms of one element, a lower energy tends to bind the core electrons more tightly. It isn't a core level, which also feels exchange and correlation, and the true shape of the atom's own shells inside its sphere. So calculated core levels can split by more or less. These are VASP's values in eV, with the atoms in order of atomic number.

```
 average (electrostatic) potential at core
       1 -45.3059       2 -45.3351       3 -45.3186       4 -45.3086       5 -45.0680
       6 -45.3121       7 -45.3185       8 -45.2840       9 -45.3209      10 -45.0648
      11 -45.3057      12 -45.2966      13 -45.3111      14 -45.2732      15 -45.3123
      16 -45.3390      17 -45.3407      18 -45.2843      19 -45.3035      20 -45.2942
      21-108.0417      22-112.4660      23-112.4665
```

| Site | Energy at the core (eV) | Below the element's mean (eV) | Madelung potential of the Bader charges (V) |
| --- | --- | --- | --- |
| Li1 | -45.306 | +0.02 | +92.84 |
| Li2 | -45.335 | +0.05 | -115.92 |
| Li3 | -45.319 | +0.03 | +171.94 |
| Li4 | -45.309 | +0.02 | +172.10 |
| Li5 | -45.068 | -0.22 | -190.96 |
| Li6 | -45.312 | +0.03 | +50.80 |
| Li7 | -45.319 | +0.03 | +123.10 |
| Li8 | -45.284 | 0.00 | +2.91 |
| Li9 | -45.321 | +0.04 | +147.43 |
| Li10 | -45.065 | -0.22 | -189.31 |
| Li11 | -45.306 | +0.02 | +148.49 |
| Li12 | -45.297 | +0.01 | +164.29 |
| Li13 | -45.311 | +0.03 | +163.73 |
| Li14 | -45.273 | -0.01 | -52.01 |
| Li15 | -45.312 | +0.03 | +124.64 |
| Li16 | -45.339 | +0.05 | -114.83 |
| Li17 | -45.341 | +0.06 | +52.61 |
| Li18 | -45.284 | 0.00 | -50.84 |
| Li19 | -45.303 | +0.02 | +4.35 |
| Li20 | -45.294 | +0.01 | +90.81 |
| Zr1 | -112.466 | 0.00 | -248.06 |
| Zr2 | -112.466 | 0.00 | -246.99 |
| Ti | -108.042 | 0.00 | -275.97 |

The Madelung potentials are Ewald sums over point charges at the other nuclei. A higher one binds electrons more tightly, but it leaves out the atom's own charge and the shapes of its neighbours, so it need not follow small shifts. Their energy, E = ½ Σ qV, is 18.71 eV per atom with the Bader charges.

Maxima of the density away from the nuclei hold 0.667 electrons per atom, which are counted for no atom.

## Thermal expansion and heat capacity of polymorph S6

The phonons here are calculated in the learned interatomic potential that was used for the structure search.

A harmonic crystal doesn't expand. A real one does because its frequencies change with strain, so that straining it can lower the phonons' free energy at the cost of some elastic energy. Two routes are taken. The first expands to first order about the static structure, which gives every direction. The second finds the least of the free energy over several volumes, which also gives the bulk modulus against temperature, but it keeps the static shape of the cell at each volume. Neither includes the change of frequency that the phonons' own amplitudes bring.

### Polymorph S6

The structure (P1, 23 atoms) was taken from DFT and relaxed again in the learned potential, since phonons need a structure at rest in the forces that are used. Its volume went from 20.861 to 20.491 Å³ per atom, a change of −1.8%, and the furthest that an atom moved within the cell was 0.128 Å. The conventional cell is then a = 3.069, b = 3.069 and c = 57.794 Å, with α = 90.0°, β = 90.0° and γ = 60.0°.

The force constants come from moving each of the 23 atoms of the primitive cell by ±0.02 Å along three axes, in a supercell of 3404 atoms whose shortest repeat is 37.3 Å. On a mesh of 26×26×2 wave vectors, which avoids Γ, the frequencies reach 9.92 THz and average 6.35 THz. The lowest is 0.19 THz, so none is imaginary.

The mesh's modes are spread as follows, per atom of the crystal. Each mode is divided among the elements by their shares of its kinetic energy.

| Frequency (THz) | All | Li | Ti | Zr |
| --- | --- | --- | --- | --- |
| 0.00 to 0.33 | 0.0005 | 0.0001 | 0.0001 | 0.0003 |
| 0.33 to 0.66 | 0.0021 | 0.0007 | 0.0003 | 0.0011 |
| 0.66 to 0.99 | 0.0053 | 0.0025 | 0.0006 | 0.0022 |
| 0.99 to 1.32 | 0.0091 | 0.0050 | 0.0009 | 0.0032 |
| 1.32 to 1.65 | 0.0157 | 0.0092 | 0.0015 | 0.0050 |
| 1.65 to 1.98 | 0.0477 | 0.0128 | 0.0110 | 0.0239 |
| 1.98 to 2.31 | 0.0378 | 0.0180 | 0.0046 | 0.0151 |
| 2.31 to 2.64 | 0.0446 | 0.0245 | 0.0038 | 0.0163 |
| 2.64 to 2.97 | 0.0632 | 0.0317 | 0.0063 | 0.0252 |
| 2.97 to 3.31 | 0.0608 | 0.0404 | 0.0032 | 0.0171 |
| 3.31 to 3.64 | 0.0859 | 0.0552 | 0.0030 | 0.0278 |
| 3.64 to 3.97 | 0.0908 | 0.0731 | 0.0035 | 0.0142 |
| 3.97 to 4.30 | 0.1084 | 0.0931 | 0.0040 | 0.0113 |
| 4.30 to 4.63 | 0.1382 | 0.1171 | 0.0057 | 0.0155 |
| 4.63 to 4.96 | 0.1646 | 0.1421 | 0.0067 | 0.0158 |
| 4.96 to 5.29 | 0.1583 | 0.1216 | 0.0099 | 0.0268 |
| 5.29 to 5.62 | 0.1434 | 0.1234 | 0.0102 | 0.0099 |
| 5.62 to 5.95 | 0.1266 | 0.1118 | 0.0097 | 0.0051 |
| 5.95 to 6.28 | 0.1282 | 0.1101 | 0.0132 | 0.0050 |
| 6.28 to 6.61 | 0.1355 | 0.1165 | 0.0135 | 0.0054 |
| 6.61 to 6.94 | 0.1511 | 0.1216 | 0.0183 | 0.0113 |
| 6.94 to 7.27 | 0.1356 | 0.1345 | 0.0004 | 0.0008 |
| 7.27 to 7.60 | 0.1302 | 0.1297 | 0.0001 | 0.0004 |
| 7.60 to 7.93 | 0.1248 | 0.1245 | 0.0000 | 0.0003 |
| 7.93 to 8.26 | 0.1341 | 0.1338 | 0.0000 | 0.0003 |
| 8.26 to 8.59 | 0.1202 | 0.1199 | 0.0000 | 0.0003 |
| 8.59 to 8.92 | 0.1373 | 0.1370 | 0.0000 | 0.0004 |
| 8.92 to 9.26 | 0.2116 | 0.2110 | 0.0000 | 0.0005 |
| 9.26 to 9.59 | 0.2223 | 0.2219 | 0.0000 | 0.0004 |
| 9.59 to 9.92 | 0.0659 | 0.0659 | 0.0000 | 0.0000 |

#### Heat capacity and entropy

With x = hν/kT, a mode adds k·x²eˣ/(eˣ − 1)² to the heat capacity, k[x/(eˣ − 1) − ln(1 − e⁻ˣ)] to the entropy, and hν/2 + kT ln(1 − e⁻ˣ) to the free energy. These are averaged over the mesh, and given per atom. The mean square frequency is 45.16 THz², which corresponds to a Debye temperature of (h/k)·√(5⟨ν²⟩/3) = 416 K.

| T (K) | Free energy (meV) | Energy (meV) | Entropy (k) | Cv (k) | Cv (J/(g K)) |
| --- | --- | --- | --- | --- | --- |
| 0 | 39.41 | 39.41 | 0.0000 | 0.0000 | 0.0000 |
| 30 | 39.38 | 39.51 | 0.0516 | 0.1442 | 0.0747 |
| 40 | 39.31 | 39.70 | 0.1127 | 0.2960 | 0.1534 |
| 50 | 39.18 | 40.03 | 0.1989 | 0.4885 | 0.2531 |
| 75 | 38.44 | 41.66 | 0.4987 | 1.0282 | 0.5327 |
| 100 | 36.98 | 44.41 | 0.8624 | 1.5050 | 0.7797 |
| 125 | 34.72 | 48.06 | 1.2391 | 1.8654 | 0.9664 |
| 150 | 31.65 | 52.38 | 1.6035 | 2.1254 | 1.1011 |
| 200 | 23.29 | 62.31 | 2.2640 | 2.4487 | 1.2686 |
| 250 | 12.28 | 73.27 | 2.8314 | 2.6266 | 1.3608 |
| 300 | −1.00 | 84.84 | 3.3204 | 2.7322 | 1.4155 |
| 350 | −16.25 | 96.76 | 3.7470 | 2.7994 | 1.4503 |
| 400 | −33.22 | 108.93 | 4.1239 | 2.8444 | 1.4736 |
| 450 | −51.73 | 121.26 | 4.4608 | 2.8759 | 1.4900 |
| 500 | −71.61 | 133.70 | 4.7651 | 2.8989 | 1.5019 |
| 600 | −115.03 | 158.82 | 5.2965 | 2.9292 | 1.5176 |
| 700 | −162.67 | 184.15 | 5.7496 | 2.9477 | 1.5272 |
| 800 | −213.96 | 209.61 | 6.1440 | 2.9598 | 1.5334 |
| 900 | −268.43 | 235.15 | 6.4932 | 2.9682 | 1.5378 |
| 1000 | −325.76 | 260.76 | 6.8062 | 2.9742 | 1.5409 |

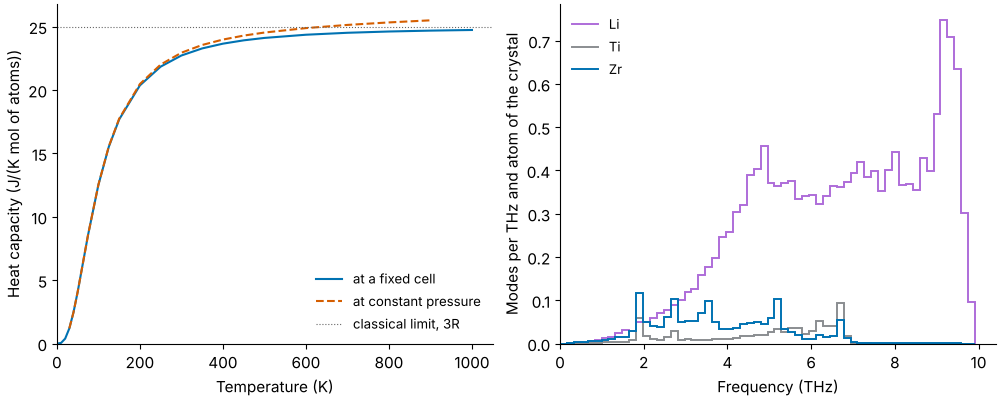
The lattice's heat capacity in S6 (left), and the density of the phonons from which it comes, divided among the elements by their shares of each mode's kinetic energy (right). The curve at constant pressure ends before the strain from warming passes 1.7% in the mean or 3% in one direction.

#### Stiffness

The cell was strained by ±0.6% in each of the six Voigt directions, with shears as engineering strains, and its atoms were relaxed each time. x, y and z are the Cartesian axes in which the conventional cell's unit vectors are a = (1.000, 0.000, 0.000), b = (0.500, 0.866, 0.000), c = (0.000, 0.000, 1.000). Stresses are in GPa, and positive in tension.

| Strain | xx | yy | zz | yz | xz | xy | Energy (meV/atom) | Largest shift (Å) |
| --- | --- | --- | --- | --- | --- | --- | --- | --- |
| +xx | 0.194 | 0.110 | 0.051 | 0.005 | 0.000 | 0.000 | 0.075 | 0.012 |
| −xx | −0.200 | −0.109 | −0.049 | −0.005 | 0.000 | 0.000 | 0.076 | 0.013 |
| +yy | 0.108 | 0.196 | 0.051 | −0.005 | 0.000 | 0.000 | 0.075 | 0.012 |
| −yy | −0.111 | −0.197 | −0.049 | 0.005 | 0.000 | 0.000 | 0.076 | 0.013 |
| +zz | 0.049 | 0.049 | 0.214 | 0.000 | 0.000 | 0.000 | 0.083 | 0.020 |
| −zz | −0.050 | −0.049 | −0.209 | 0.000 | 0.000 | 0.000 | 0.082 | 0.020 |
| +yz | 0.005 | −0.004 | −0.001 | 0.039 | 0.000 | 0.000 | 0.016 | 0.018 |
| −yz | −0.005 | 0.005 | −0.001 | −0.039 | 0.000 | 0.000 | 0.016 | 0.021 |
| +xz | 0.001 | 0.000 | −0.001 | 0.000 | 0.039 | 0.005 | 0.016 | 0.020 |
| −xz | 0.001 | 0.000 | −0.001 | 0.000 | −0.039 | −0.005 | 0.016 | 0.019 |
| +xy | 0.001 | −0.002 | 0.000 | 0.000 | 0.005 | 0.044 | 0.017 | 0.011 |
| −xy | 0.001 | −0.001 | 0.000 | 0.000 | −0.005 | −0.044 | 0.017 | 0.011 |

Each column of the stiffness is the difference between two such stresses over 0.012. So C₁₁ = (0.194 − (−0.200))/0.012 = 32.8 GPa. Making the matrix symmetric and giving it the relaxed structure's symmetry changes no entry by more than 0.1 GPa.

| C (GPa) | xx | yy | zz | yz | xz | xy |
| --- | --- | --- | --- | --- | --- | --- |
| xx | 32.8 | 18.3 | 8.3 | 0.8 | 0.0 | 0.0 |
| yy | 18.3 | 32.8 | 8.3 | −0.8 | 0.0 | 0.0 |
| zz | 8.3 | 8.3 | 35.2 | 0.0 | 0.0 | 0.0 |
| yz | 0.8 | −0.8 | 0.0 | 6.5 | 0.0 | 0.0 |
| xz | 0.0 | 0.0 | 0.0 | 0.0 | 6.5 | 0.8 |
| xy | 0.0 | 0.0 | 0.0 | 0.0 | 0.8 | 7.3 |

Its least eigenvalue is 6.0 GPa, so it resists every strain. Its inverse is the compliance S, and one over the sum of S's upper left nine entries is the static bulk modulus under even pressure, 18.8 GPa.

#### Grüneisen parameters

The force constants were calculated again in each of the twelve strained cells. A mode with eigenvector e and angular frequency ω then has γᵢ = −⟨e|∂D/∂εᵢ|e⟩/(2ω²) = −∂ln ω/∂εᵢ, where D is the dynamical matrix, and its volume parameter is the mean of γ along x, y and z. The optical modes at Γ are these. Modes within 0.005 THz share their mean.

| Mode | THz | Mostly | γ xx | γ yy | γ zz | γ volume |
| --- | --- | --- | --- | --- | --- | --- |
| 4 | 0.37 | Li 73% | −3.56 | −2.02 | 3.10 | −0.82 |
| 5 | 0.38 | Li 72% | −0.22 | −1.88 | 0.22 | −0.63 |
| 6 | 0.61 | Li 100% | 0.16 | −3.50 | 3.30 | −0.01 |
| 7 | 0.62 | Li 100% | −1.64 | 4.65 | 2.45 | 1.82 |
| 8 | 0.88 | Li 73% | −0.34 | −0.18 | −1.49 | −0.67 |
| 9 | 0.94 | Li 95% | 0.20 | −0.41 | 0.75 | 0.18 |
| 10 | 0.94 | Li 95% | 0.20 | −0.41 | 0.75 | 0.18 |
| 11 | 1.20 | Li 96% | −2.28 | 0.24 | 0.84 | −0.40 |
| 12 | 1.21 | Li 96% | 0.60 | −3.84 | 0.60 | −0.88 |
| 13 | 1.46 | Li 99% | −0.12 | −0.45 | −0.93 | −0.50 |
| 14 | 1.53 | Li 98% | −0.47 | −1.05 | 1.17 | −0.12 |
| 15 | 1.53 | Li 98% | −0.47 | −1.05 | 1.17 | −0.12 |
| 16 | 1.61 | Zr 73% | −1.98 | −1.56 | 0.52 | −1.01 |
| 17 | 1.61 | Zr 73% | −1.29 | −1.99 | 0.67 | −0.87 |
| 18 | 1.84 | Li 84% | −2.78 | 1.29 | 0.84 | −0.22 |
| 19 | 1.85 | Li 85% | 0.40 | −2.61 | 1.30 | −0.31 |
| 20 | 2.07 | Li 99% | −0.28 | −0.99 | 0.90 | −0.12 |
| 21 | 2.08 | Li 99% | −0.90 | −0.50 | 1.63 | 0.08 |
| 22 | 2.27 | Li 95% | 0.29 | 0.71 | −1.15 | −0.05 |
| 23 | 2.32 | Li 98% | −2.84 | 0.09 | 2.06 | −0.23 |
| 24 | 2.33 | Li 98% | 0.66 | −1.89 | 1.04 | −0.06 |
| 25 | 2.57 | Li 99% | 1.48 | −2.63 | 1.28 | 0.04 |
| 26 | 2.59 | Li 99% | −3.11 | 1.11 | 1.33 | −0.22 |
| 27 | 2.78 | Li 65% | −0.16 | −1.12 | 0.50 | −0.26 |
| 28 | 2.79 | Li 98% | −0.16 | −1.12 | 0.50 | −0.26 |
| 29 | 2.80 | Li 99% | −1.43 | −0.33 | 2.17 | 0.14 |
| 30 | 2.96 | Ti 75% | −0.79 | −3.27 | 0.30 | −1.25 |
| 31 | 2.96 | Ti 72% | −3.58 | −0.74 | 0.49 | −1.28 |
| 32 | 2.98 | Li 90% | −3.25 | 1.46 | 1.85 | 0.02 |
| 33 | 2.99 | Li 92% | 1.32 | −3.36 | 2.04 | 0.00 |
| 34 | 3.17 | Li 99% | −3.06 | 0.91 | 2.21 | 0.02 |
| 35 | 3.19 | Li 99% | 0.64 | −3.17 | 1.98 | −0.18 |
| 36 | 3.30 | Li 52% | −0.41 | −0.24 | −0.20 | −0.28 |
| 37 | 3.33 | Li 95% | −3.02 | 0.92 | 1.78 | −0.11 |
| 38 | 3.34 | Li 99% | 0.71 | −3.06 | 2.06 | −0.09 |
| 39 | 3.46 | Li 99% | −3.17 | 1.27 | 2.29 | 0.13 |
| 40 | 3.47 | Li 99% | 1.18 | −2.70 | 2.52 | 0.33 |
| 41 | 3.57 | Li 99% | −2.45 | 0.46 | 2.61 | 0.21 |
| 42 | 3.58 | Li 99% | 0.46 | −2.42 | 2.23 | 0.09 |
| 43 | 3.65 | Li 99% | 1.16 | −3.03 | 2.35 | 0.16 |
| 44 | 3.67 | Li 99% | −3.30 | 1.50 | 2.58 | 0.26 |
| 45 | 3.73 | Li 99% | 1.02 | −3.28 | 2.83 | 0.19 |
| 46 | 3.74 | Li 99% | −3.25 | 1.43 | 2.61 | 0.26 |
| 47 | 3.78 | Li 99% | 0.50 | −1.58 | 1.58 | 0.17 |
| 48 | 3.78 | Li 99% | 0.50 | −1.58 | 1.58 | 0.17 |
| 49 | 3.80 | Li 99% | −2.41 | 0.97 | 1.60 | 0.05 |
| 50 | 3.83 | Li 100% | −3.05 | 1.21 | 2.88 | 0.35 |
| 51 | 3.84 | Li 100% | 0.93 | −3.07 | 3.11 | 0.32 |
| 52 | 3.86 | Li 100% | −2.54 | 0.71 | 3.11 | 0.43 |
| 53 | 3.86 | Li 100% | 0.78 | −2.94 | 3.05 | 0.30 |
| 54 | 4.57 | Li 95% | 0.29 | 0.33 | −0.51 | 0.04 |
| 55 | 5.23 | Li 97% | 0.32 | 0.34 | −0.12 | 0.18 |
| 56 | 5.90 | Li 98% | 0.34 | 0.34 | 0.26 | 0.31 |
| 57 | 6.05 | Ti 74% | −1.90 | −1.75 | 0.84 | −0.93 |
| 58 | 6.58 | Li 96% | 0.24 | 0.23 | 0.41 | 0.29 |
| 59 | 7.08 | Li 99% | 0.34 | 0.26 | 0.83 | 0.48 |
| 60 | 7.56 | Li 99% | 0.29 | 0.29 | 1.21 | 0.60 |
| 61 | 8.02 | Li 99% | 0.40 | 0.39 | 1.43 | 0.74 |
| 62 | 8.40 | Li 100% | 0.46 | 0.44 | 1.67 | 0.86 |
| 63 | 8.70 | Li 99% | 0.45 | 0.42 | 1.78 | 0.88 |
| 64 | 8.98 | Li 100% | 0.51 | 0.54 | 1.85 | 0.96 |
| 65 | 9.19 | Li 99% | 0.45 | 0.50 | 1.99 | 0.98 |
| 66 | 9.35 | Li 99% | 0.55 | 0.53 | 2.37 | 1.15 |
| 67 | 9.44 | Li 99% | 0.64 | 0.53 | 2.48 | 1.22 |
| 68 | 9.51 | Li 99% | 0.71 | 0.72 | 2.41 | 1.28 |
| 69 | 9.55 | Li 100% | 0.76 | 0.61 | 2.52 | 1.30 |

Over the whole mesh, with the branches numbered by frequency at each wave vector:

| Branch | Range (THz) | Mean γ | Its standard deviation | Heat capacity at 300 K (k) | Mostly |
| --- | --- | --- | --- | --- | --- |
| 1 | 0.19 to 2.30 | 2.53 | 2.06 | 0.993 | Zr 65% |
| 2 | 0.23 to 2.82 | −0.84 | 0.76 | 0.988 | Zr 72% |
| 3 | 0.35 to 3.83 | 0.38 | 0.74 | 0.981 | Zr 73% |
| 4 | 0.39 to 4.67 | 0.19 | 0.42 | 0.977 | Zr 75% |
| 5 | 0.55 to 4.71 | 0.01 | 0.18 | 0.971 | Li 95% |
| 6 | 0.66 to 4.83 | 0.01 | 0.15 | 0.970 | Li 93% |
| 7 | 0.69 to 4.93 | 0.05 | 0.16 | 0.968 | Li 95% |
| 8 | 0.90 to 4.96 | 0.05 | 0.17 | 0.967 | Li 95% |
| 9 | 0.95 to 5.05 | 0.14 | 0.20 | 0.966 | Li 85% |
| 10 | 1.00 to 5.12 | 0.12 | 0.20 | 0.964 | Li 83% |
| 11 | 1.24 to 5.17 | 0.16 | 0.24 | 0.963 | Li 71% |
| 12 | 1.29 to 5.35 | 0.18 | 0.25 | 0.961 | Li 82% |
| 13 | 1.51 to 5.48 | 0.21 | 0.24 | 0.959 | Li 82% |
| 14 | 1.52 to 5.63 | 0.22 | 0.24 | 0.958 | Li 83% |
| 15 | 1.58 to 5.79 | 0.23 | 0.27 | 0.956 | Li 79% |
| 16 | 1.65 to 5.86 | 0.28 | 0.26 | 0.954 | Li 70% |
| 17 | 1.68 to 5.94 | 0.29 | 0.24 | 0.952 | Li 78% |
| 18 | 1.84 to 6.27 | 0.32 | 0.19 | 0.950 | Li 77% |
| 19 | 1.87 to 6.43 | 0.33 | 0.18 | 0.949 | Li 84% |
| 20 | 2.10 to 6.55 | 0.35 | 0.19 | 0.947 | Li 87% |
| 21 | 2.13 to 6.64 | 0.36 | 0.21 | 0.945 | Li 86% |
| 22 | 2.23 to 6.74 | 0.40 | 0.23 | 0.944 | Li 70% |
| 23 | 2.34 to 6.83 | 0.39 | 0.21 | 0.941 | Li 83% |
| 24 | 2.37 to 6.84 | 0.38 | 0.22 | 0.939 | Li 77% |
| 25 | 2.59 to 7.12 | 0.42 | 0.24 | 0.936 | Li 81% |
| 26 | 2.63 to 7.39 | 0.39 | 0.24 | 0.933 | Li 89% |
| 27 | 2.80 to 7.53 | 0.46 | 0.25 | 0.931 | Li 83% |
| 28 | 2.84 to 7.90 | 0.46 | 0.28 | 0.928 | Li 85% |
| 29 | 2.87 to 7.94 | 0.50 | 0.26 | 0.927 | Li 85% |
| 30 | 2.97 to 8.00 | 0.50 | 0.27 | 0.925 | Li 83% |
| 31 | 2.99 to 8.00 | 0.54 | 0.25 | 0.922 | Li 88% |
| 32 | 3.00 to 8.02 | 0.50 | 0.27 | 0.920 | Li 88% |
| 33 | 3.02 to 8.04 | 0.52 | 0.27 | 0.917 | Li 91% |
| 34 | 3.19 to 8.04 | 0.54 | 0.26 | 0.916 | Li 93% |
| 35 | 3.22 to 8.06 | 0.55 | 0.27 | 0.914 | Li 93% |
| 36 | 3.24 to 8.11 | 0.59 | 0.24 | 0.913 | Li 96% |
| 37 | 3.35 to 8.13 | 0.60 | 0.23 | 0.911 | Li 96% |
| 38 | 3.38 to 8.16 | 0.61 | 0.22 | 0.909 | Li 96% |
| 39 | 3.48 to 8.22 | 0.61 | 0.24 | 0.908 | Li 95% |
| 40 | 3.51 to 8.22 | 0.63 | 0.23 | 0.906 | Li 97% |
| 41 | 3.59 to 8.24 | 0.66 | 0.18 | 0.904 | Li 99% |
| 42 | 3.63 to 8.29 | 0.66 | 0.17 | 0.902 | Li 99% |
| 43 | 3.66 to 8.34 | 0.66 | 0.19 | 0.899 | Li 98% |
| 44 | 3.71 to 8.37 | 0.67 | 0.19 | 0.896 | Li 98% |
| 45 | 3.75 to 8.43 | 0.68 | 0.19 | 0.893 | Li 98% |
| 46 | 3.79 to 8.45 | 0.68 | 0.24 | 0.890 | Li 96% |
| 47 | 3.80 to 8.52 | 0.71 | 0.19 | 0.886 | Li 98% |
| 48 | 3.83 to 8.75 | 0.74 | 0.17 | 0.883 | Li 99% |
| 49 | 3.84 to 8.78 | 0.75 | 0.18 | 0.881 | Li 98% |
| 50 | 3.86 to 9.23 | 0.80 | 0.17 | 0.877 | Li 99% |
| 51 | 3.88 to 9.25 | 0.84 | 0.18 | 0.874 | Li 99% |
| 52 | 3.89 to 9.28 | 0.87 | 0.19 | 0.872 | Li 98% |
| 53 | 3.91 to 9.43 | 0.87 | 0.14 | 0.868 | Li 100% |
| 54 | 4.56 to 9.46 | 0.86 | 0.20 | 0.866 | Li 99% |
| 55 | 5.25 to 9.48 | 0.87 | 0.20 | 0.864 | Li 99% |
| 56 | 5.86 to 9.49 | 0.88 | 0.24 | 0.862 | Li 99% |
| 57 | 6.08 to 9.52 | 0.80 | 0.49 | 0.860 | Li 92% |
| 58 | 6.57 to 9.55 | 0.89 | 0.21 | 0.858 | Li 100% |
| 59 | 7.08 to 9.58 | 0.91 | 0.19 | 0.854 | Li 100% |
| 60 | 7.54 to 9.60 | 0.93 | 0.15 | 0.851 | Li 100% |
| 61 | 8.00 to 9.68 | 0.96 | 0.12 | 0.846 | Li 100% |
| 62 | 8.34 to 9.70 | 0.99 | 0.09 | 0.843 | Li 100% |
| 63 | 8.61 to 9.72 | 1.03 | 0.07 | 0.840 | Li 100% |
| 64 | 8.82 to 9.76 | 1.05 | 0.04 | 0.837 | Li 100% |
| 65 | 8.95 to 9.77 | 1.07 | 0.04 | 0.834 | Li 100% |
| 66 | 9.03 to 9.81 | 1.11 | 0.04 | 0.832 | Li 100% |
| 67 | 9.05 to 9.81 | 1.11 | 0.04 | 0.831 | Li 100% |
| 68 | 9.14 to 9.90 | 1.11 | 0.06 | 0.830 | Li 100% |
| 69 | 9.19 to 9.92 | 1.11 | 0.06 | 0.829 | Li 100% |

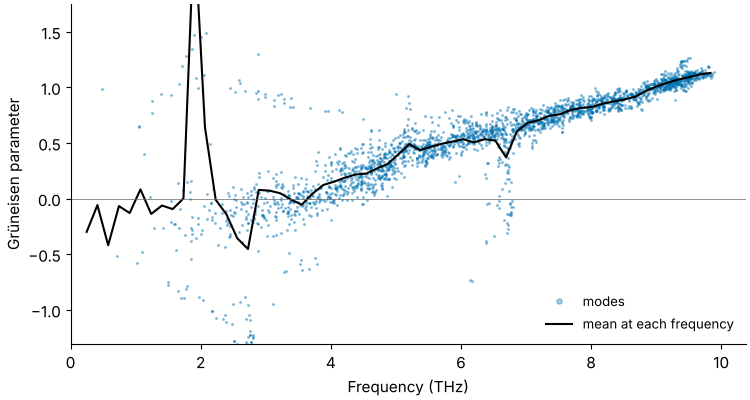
The volume Grüneisen parameters of 2,500 modes of S6 picked at random from the mesh, of which 32 lie outside the plot. A positive one softens as the crystal swells. Modes with a negative one hold 10.2% of the heat capacity at 300 K.

#### Expansion to first order

Warming at a fixed cell builds up a thermal pressure, positive in compression, whose slope with temperature is Σ c·γᵢ/V over the modes, where c is a mode's heat capacity. Letting the cell yield turns that into α = S·Σ c·γ/V. At 300 K, Cv = 2.7322 k per atom and V = 20.491 Å³ per atom, so Cv/V = 1.8410 MPa/K.

| Direction | γ, weighted by heat capacity | Thermal pressure's slope (MPa/K) | α (10⁻⁶/K) |
| --- | --- | --- | --- |
| xx | 0.635 | 1.169 | 20.76 |
| yy | 0.634 | 1.168 | 20.75 |
| zz | 0.437 | 0.805 | 13.11 |
| yz | 0.002 | 0.003 | 0.43 |
| xz | 0.002 | 0.004 | 0.68 |
| xy | −0.001 | −0.001 | −0.26 |

The first three add up to a volume coefficient of 54.6×10⁻⁶/K, and the shears are engineering strains. The tensor's principal values are 13.1, 20.6, 20.9×10⁻⁶/K. Zero-point motion alone swells the static cell by 1.12% in volume. The heat capacity at constant pressure adds T·V·α·C·α, which is 0.0263 k per atom at 300 K.

| T (K) | γ = αBV/Cv | α along a (10⁻⁶/K) | along b | along c | α volume | Volume over the static one (%) | Cp (J/(K mol of atoms)) |
| --- | --- | --- | --- | --- | --- | --- | --- |
| 30 | 0.272 | 1.81 | 1.59 | −1.92 | 1.41 | 1.122 | 1.199 |
| 40 | 0.260 | 2.84 | 2.59 | −2.62 | 2.76 | 1.124 | 2.461 |
| 50 | 0.287 | 4.04 | 3.77 | −2.75 | 5.02 | 1.128 | 4.063 |
| 75 | 0.379 | 7.58 | 7.34 | −0.95 | 13.96 | 1.151 | 8.554 |
| 100 | 0.444 | 11.02 | 10.81 | 2.11 | 23.96 | 1.198 | 12.529 |
| 125 | 0.484 | 13.77 | 13.58 | 4.97 | 32.37 | 1.269 | 15.544 |
| 150 | 0.509 | 15.82 | 15.65 | 7.25 | 38.78 | 1.358 | 17.729 |
| 200 | 0.536 | 18.43 | 18.28 | 10.29 | 47.08 | 1.575 | 20.469 |
| 250 | 0.550 | 19.89 | 19.75 | 12.04 | 51.78 | 1.823 | 22.003 |
| 300 | 0.557 | 20.76 | 20.64 | 13.11 | 54.62 | 2.090 | 22.936 |
| 350 | 0.562 | 21.32 | 21.20 | 13.80 | 56.43 | 2.368 | 23.547 |
| 400 | 0.565 | 21.69 | 21.58 | 14.26 | 57.66 | 2.653 | 23.973 |
| 450 | 0.567 | 21.96 | 21.85 | 14.59 | 58.52 | 2.944 | 24.286 |
| 500 | 0.569 | 22.15 | 22.04 | 14.83 | 59.14 | 3.238 | 24.527 |
| 600 | 0.571 | 22.40 | 22.30 | 15.14 | 59.97 | 3.834 | 24.877 |
| 700 | 0.572 | 22.56 | 22.46 | 15.34 | 60.48 | 4.436 | 25.128 |
| 800 | 0.573 | 22.66 | 22.56 | 15.46 | 60.81 | 5.043 | 25.325 |
| 900 | 0.574 | 22.73 | 22.63 | 15.55 | 61.04 | 5.652 | 25.490 |

Under 30 K the mesh is too coarse for the few modes that count. By 1000 K the strain from warming has passed 1.7% in the mean or 3% in one direction, and a theory of first order gives no value.

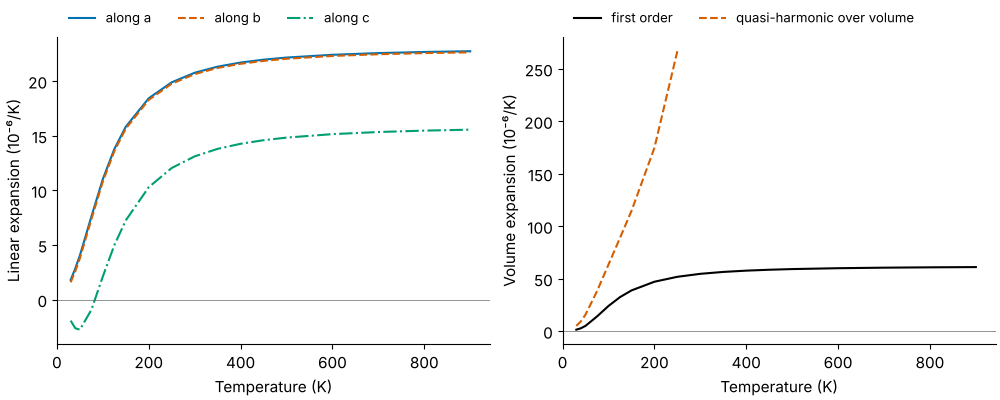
The coefficients of thermal expansion of S6, along the conventional cell's axes to first order (left) and of its volume (right). The first-order curves end before the strain from warming passes 1.7% in the mean or 3% in one direction. The quasi-harmonic curve ends where its least free energy leaves the volumes in the fit, or at 1,000 K.

#### The quasi-harmonic approximation over volume

At each of these volumes the cell's shape and the atoms were relaxed in the static potential, and the phonons were calculated again. Energies are in meV per atom, the static one being measured from the static minimum.

| Change (%) | Volume (Å³/atom) | Static energy | Static pressure (GPa) | Lowest mode (THz) | Mean (THz) | Phonons' free energy at 0 K | 300 K | 600 K | 900 K | In the fit |
| --- | --- | --- | --- | --- | --- | --- | --- | --- | --- | --- |
| −3.5 | 19.774 | 1.50 | 0.679 | 0.18 | 6.511 | 40.39 | 0.82 | −111.70 | −263.52 | no |
| −2.0 | 20.081 | 0.49 | 0.381 | 0.16 | 6.438 | 39.94 | −0.03 | −113.25 | −265.82 | yes |
| −1.0 | 20.286 | 0.12 | 0.189 | 0.15 | 6.396 | 39.68 | −0.51 | −114.13 | −267.10 | yes |
| 0.0 | 20.491 | 0.00 | 0.000 | 0.18 | 6.353 | 39.41 | −1.00 | −115.03 | −268.43 | yes |
| 1.0 | 20.696 | 0.12 | −0.187 | 0.16 | 6.308 | 39.13 | −1.52 | −115.99 | −269.84 | yes |
| 2.0 | 20.901 | 0.48 | −0.372 | 0.18 | 6.255 | 38.80 | −2.17 | −117.18 | −271.60 | yes |
| 3.5 | 21.208 | 1.46 | −0.647 | 0.16 | 6.146 | 38.12 | −3.56 | −119.78 | −275.45 | yes |
| 5.0 | 21.515 | 2.95 | −0.910 | 0.16 | 6.006 | 37.26 | −5.40 | −123.22 | −280.54 | yes |
| 7.0 | 21.925 | 5.68 | −1.210 | 0.15 | 5.692 | 35.31 | −10.04 | −132.01 | −293.58 | no |
| 9.5 | 22.437 | 10.04 | −1.507 | 0.16 | 5.476 | 33.97 | −13.24 | −138.07 | −302.59 | no |

Modes that are imaginary or under 0.1 THz are left out of the sums, and take their entropy with them. So the fit uses the longest run of volumes round the static one in which a real lowest mode keeps a third of its frequency, the share that is left out changes by under 0.05%, the cell relaxed, and the results lie on smooth curves.

The static energy is fitted by a third-order Birch–Murnaghan curve, which gives the calculated pressures within 0.01 GPa, and the phonons' free energy by a parabola, which misses it at 300 K by at most 0.101 meV per atom. Their sum F is least at the equilibrium volume. There B = V·∂²F/∂V², α = (∂s/∂V)/B with s the entropy, and Cp = Cv + T·V·B·α².

| T (K) | Volume (Å³/atom) | B (GPa) | α volume (10⁻⁶/K) | The same to first order | Cp (J/(K mol of atoms)) |
| --- | --- | --- | --- | --- | --- |
| 0 | 20.8165 | 14.0 | 0.0 | 0.0 | 0.000 |
| 50 | 20.8215 | 13.9 | 15.7 | 5.0 | 4.130 |
| 75 | 20.8351 | 13.6 | 38.0 | 14.0 | 8.711 |
| 100 | 20.8617 | 13.2 | 63.4 | 24.0 | 12.769 |
| 125 | 20.9015 | 12.6 | 88.7 | 32.4 | 15.873 |
| 150 | 20.9546 | 12.0 | 114.4 | 38.8 | 18.182 |
| 200 | 21.1048 | 10.4 | 174.6 | 47.1 | 21.389 |
| 250 | 21.3347 | 8.7 | 266.8 | 51.8 | 24.061 |

By 300 K the least free energy has left the volumes in the fit, and no value is given.

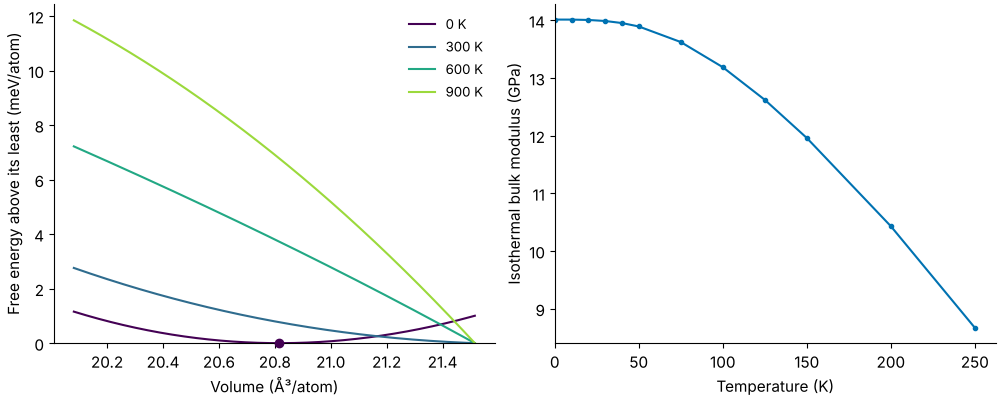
The fitted quasi-harmonic free energy of S6 against volume, each curve measured from its own lowest value, with a dot on each minimum that lies inside the range (left). The bulk modulus is the curvature at the minimum (right).

#### Error bars

The first-order calculation was repeated with a supercell of 1748 atoms, a mesh of 18×18×2 and strains of ±1.0%. Its lowest mode is 0.24 THz. At 300 K the two runs give the following.

| Run | α along a (10⁻⁶/K) | along b | along c | α volume | γ = αBV/Cv | Static B (GPa) | Cp (J/(K mol of atoms)) | Entropy (J/(K mol of atoms)) |
| --- | --- | --- | --- | --- | --- | --- | --- | --- |
| Main | 20.76 | 20.64 | 13.11 | 54.62 | 0.56 | 18.79 | 22.94 | 27.61 |
| Repeated | 21.01 | 20.84 | 13.44 | 55.60 | 0.57 | 18.76 | 22.94 | 27.61 |

The route over volume ends at 250 K, so the two theories' difference there is carried to 300 K in proportion to the temperature.

| Value | Source | Arithmetic | Change |
| --- | --- | --- | --- |
| Volume expansion, first order (10⁻⁶/K) | supercell, mesh and strain | 55.60 − 54.62 | 0.98 |
| Volume expansion, first order (10⁻⁶/K) | the two theories | (266.78 − 51.78) × 300/250 | 258.00 |
| Grüneisen parameter, αBV/Cv | supercell, mesh and strain | 0.57 − 0.56 | 0.01 |
| Grüneisen parameter, αBV/Cv | the two theories | 258.00 × 0.0102, which is BV/Cv in 10⁶ K | 2.63 |
| Cp (J/(K mol of atoms)) | supercell, mesh and strain | 22.94 − 22.94 | 0.00 |
| Cp (J/(K mol of atoms)) | the expansion's bar | 2 × 258.00/54.62 × 0.22, which is Cp − Cv | 2.08 |
| Vibrational entropy (J/(K mol of atoms)) | supercell, mesh and strain | 27.61 − 27.61 | 0.00 |
| Static bulk modulus (GPa) | supercell, mesh and strain | 18.76 − 18.79 | −0.03 |

A value's bar is the root of the sum of the squares of its changes, and at least one in the last place that is printed.

### The polymorph's values

| At 300 K | Value | Error bar | The bar covers |
| --- | --- | --- | --- |
| Volume expansion, first order (10⁻⁶/K) | 54.6 | ±258.0 | supercell, mesh and strain; the two theories |
| Grüneisen parameter, αBV/Cv | 0.56 | ±2.63 | supercell, mesh and strain; the two theories |
| Cp (J/(K mol of atoms)) | 22.94 | ±2.08 | supercell, mesh and strain; the expansion's bar |
| Vibrational entropy (J/(K mol of atoms)) | 27.61 | ±0.01 | supercell, mesh and strain |
| Static bulk modulus (GPa) | 18.8 | ±0.1 | supercell, mesh and strain |
| Cp (J/(g K)) | 1.429 | ±0.130 | supercell, mesh and strain; the expansion's bar |
| Debye temperature of the hot limit, from the mean square frequency (K) | 416 | not calculated | nothing |

The linear expansion of S6 at 300 K, to first order and in 10⁻⁶/K, is:

| Run | Along a | Along b | Along c | Least principal value | Middle | Greatest |
| --- | --- | --- | --- | --- | --- | --- |
| Main | 20.8 | 20.6 | 13.1 | 13.1 | 20.6 | 20.9 |
| Repeated with other settings | 21.0 | 20.8 | 13.4 | 13.4 | 20.8 | 21.4 |

As a test, six supercells were drawn from the harmonic phonons' own distribution of displacements, with zero-point motion. This is the rms force that the harmonic constants miss in them, as a share of the whole, at the first of 100, 300 and 600 K where it passes 40%. The test's supercell is smaller than the phonons', and has harmonic constants of its own. A large share need not shift an element's mean frequency much.

| T (K) | All atoms of S6 | Li | Ti | Zr |
| --- | --- | --- | --- | --- |
| 600 | 40% | 43% | 39% | 30% |

No bar covers anharmonicity beyond the quasi-harmonic level or the functional's error. Even at 100 K the two routes give 24.0 and 63.4 × 10⁻⁶/K for S6, so their difference may be partly numerical. In S6 40% of the rms force at 600 K isn't harmonic, so its values at that temperature and above are rough. Values above room temperature assume that the phase survives. The electrons' heat capacity is left out.

## Inelastic neutron scattering of polymorph S6

The phonons here are calculated in the learned interatomic potential that was used for the structure search.

A neutron that creates a phonon loses that phonon's energy, so the scattering at each momentum transfer Q maps the spectrum. For one mode of angular frequency ω and eigenvector e, the strength is |Σ b·exp(−Q·U·Q/2)·(Q·e)/√m|²·(n + 1)·ħ/(2ω). Σ runs over the primitive cell's N atoms, b is the natural element's coherent scattering length in pymatgen's table, U the atom's mean square displacement, m its mass and n the mode's occupation. The dynamical matrix is taken at Q with the atoms' positions in its phases, so e already holds the phase factor through which the atoms interfere. S(Q, E) is the sum of the strengths in an energy bin, averaged over the directions of Q, and divided by N and by the bin's width. Modes under 0.1 THz are left out.

### Polymorph S6

The phonons are the learned potential's, from a supercell of 3404 atoms. In each of 40 shells of Q, 0.25 1/Å thick, 100 vectors were drawn at random. The table gives S(Q, E) in thousandths of fm² per meV and atom, averaged over ranges of Q in 1/Å. Empty rows are skipped. Below the optical modes the scattering comes from few of the vectors, and is the least sure. Warming fills the low modes, but its thermal factor also weakens every one-phonon line, so the warm spectrum can lie under the cold one at high energies.

| Energy (meV) | 20 K, Q 0 to 2 | 20 K, Q 2 to 4 | 20 K, Q 4 to 6 | 20 K, Q 6 to 8 | 20 K, Q 8 to 10 | 300 K, Q 2 to 10 |
| --- | --- | --- | --- | --- | --- | --- |
| 0.0 to 1.1 | 0.1 | 0.0 | 7.2 | 5.5 | 0.0 | 28.0 |
| 1.1 to 2.1 | 0.7 | 3.5 | 7.2 | 19.7 | 31.3 | 77.7 |
| 2.1 to 3.2 | 0.4 | 2.6 | 7.4 | 12.1 | 26.5 | 49.1 |
| 3.2 to 4.3 | 0.2 | 3.0 | 4.9 | 23.4 | 20.7 | 40.0 |
| 4.3 to 5.3 | 0.3 | 5.5 | 8.2 | 18.5 | 23.4 | 37.6 |
| 5.3 to 6.4 | 0.2 | 5.6 | 11.5 | 21.7 | 23.9 | 36.8 |
| 6.4 to 7.5 | 0.3 | 6.6 | 14.5 | 27.6 | 29.3 | 41.2 |
| 7.5 to 8.5 | 2.4 | 17.7 | 43.3 | 80.5 | 108.7 | 122.3 |
| 8.5 to 9.6 | 0.8 | 7.7 | 17.7 | 35.3 | 47.5 | 43.8 |
| 9.6 to 10.7 | 0.8 | 9.9 | 20.8 | 40.1 | 52.3 | 44.6 |
| 10.7 to 11.7 | 1.6 | 12.3 | 31.6 | 55.3 | 71.3 | 61.1 |
| 11.7 to 12.8 | 0.6 | 10.1 | 22.1 | 36.2 | 43.3 | 34.6 |
| 12.8 to 13.9 | 0.6 | 11.2 | 24.1 | 37.8 | 50.7 | 34.9 |
| 13.9 to 14.9 | 0.9 | 14.7 | 31.2 | 54.0 | 78.8 | 48.4 |
| 14.9 to 16.0 | 0.6 | 12.6 | 27.2 | 45.3 | 54.8 | 32.3 |
| 16.0 to 17.1 | 0.6 | 13.3 | 30.2 | 41.5 | 60.1 | 29.6 |
| 17.1 to 18.1 | 0.6 | 13.8 | 31.4 | 46.5 | 65.4 | 30.3 |
| 18.1 to 19.2 | 0.8 | 16.4 | 37.8 | 57.8 | 71.6 | 34.9 |
| 19.2 to 20.3 | 0.9 | 16.8 | 42.0 | 62.2 | 75.4 | 36.4 |
| 20.3 to 21.3 | 0.9 | 15.7 | 37.7 | 57.9 | 68.5 | 32.7 |
| 21.3 to 22.4 | 1.2 | 15.8 | 35.5 | 51.0 | 70.0 | 31.7 |
| 22.4 to 23.5 | 0.7 | 13.3 | 30.9 | 44.2 | 49.9 | 22.9 |
| 23.5 to 24.5 | 0.7 | 10.0 | 23.9 | 34.2 | 40.4 | 16.5 |
| 24.5 to 25.6 | 0.8 | 11.0 | 23.1 | 32.4 | 38.6 | 16.0 |
| 25.6 to 26.7 | 1.2 | 10.2 | 24.1 | 35.0 | 41.1 | 16.7 |
| 26.7 to 27.7 | 1.5 | 11.3 | 27.2 | 35.5 | 43.5 | 17.7 |
| 27.7 to 28.8 | 1.8 | 11.6 | 27.2 | 37.8 | 45.7 | 18.3 |
| 28.8 to 29.9 | 1.7 | 9.7 | 24.1 | 30.0 | 36.6 | 12.8 |
| 29.9 to 30.9 | 2.0 | 8.6 | 22.0 | 32.1 | 31.1 | 11.5 |
| 30.9 to 32.0 | 2.2 | 7.5 | 18.6 | 26.7 | 28.6 | 9.7 |
| 32.0 to 33.1 | 2.1 | 8.4 | 21.8 | 23.7 | 30.9 | 10.1 |
| 33.1 to 34.1 | 2.1 | 8.0 | 19.9 | 27.0 | 28.9 | 9.7 |
| 34.1 to 35.2 | 2.0 | 7.1 | 15.6 | 25.4 | 25.8 | 8.4 |
| 35.2 to 36.3 | 2.1 | 8.4 | 16.6 | 26.6 | 29.1 | 9.3 |
| 36.3 to 37.3 | 2.2 | 10.8 | 17.7 | 28.7 | 31.7 | 10.0 |
| 37.3 to 38.4 | 3.7 | 14.4 | 28.0 | 46.1 | 52.0 | 15.3 |
| 38.4 to 39.5 | 3.8 | 12.3 | 30.7 | 46.0 | 42.8 | 14.2 |
| 39.5 to 40.5 | 2.1 | 6.2 | 13.3 | 18.5 | 19.7 | 6.0 |
| 40.5 to 41.6 | 0.3 | 0.6 | 0.9 | 2.3 | 1.3 | 0.5 |

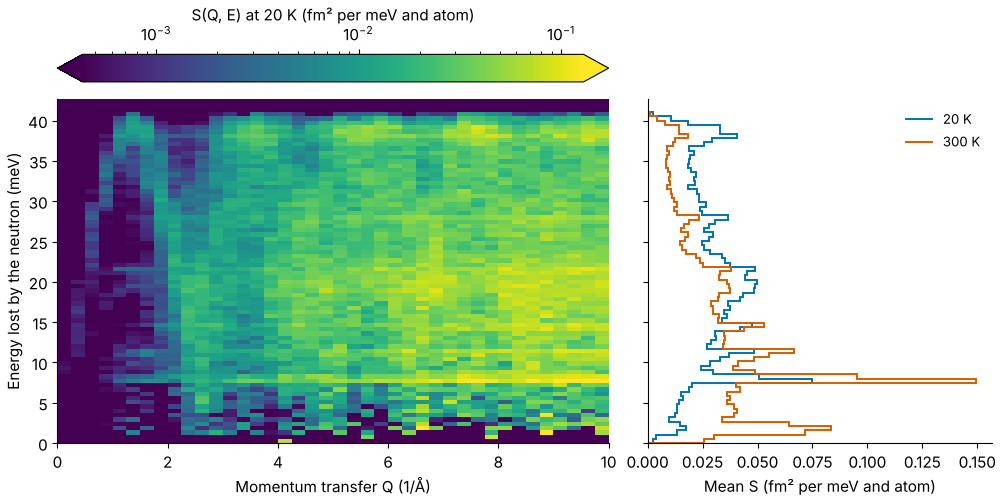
The coherent one-phonon scattering by a powder of S6 at 20 K (left, on a logarithmic scale), and its mean over Q from 2 to 10 1/Å at two temperatures (right). The speckle comes from sampling 100 vectors in each shell of Q.

These are the peaks of the mean spectrum at 20 K. A peak is a bin, 0.53 meV wide, that stands over three combined standard errors above the dip between it and any higher one. The search starts after the first bin that lies wholly above 0.1 THz, and at most the ten highest are listed.

| Energy (meV) | THz | S (fm² per meV and atom) | Standard error of S over ten batches of directions |
| --- | --- | --- | --- |
| 7.7 | 1.87 | 0.0746 | ±0.0029 |
| 11.5 | 2.77 | 0.0482 | ±0.0019 |
| 14.7 | 3.55 | 0.0474 | ±0.0015 |
| 20.0 | 4.83 | 0.0496 | ±0.0019 |
| 28.0 | 6.77 | 0.0364 | ±0.0008 |
| 33.3 | 8.06 | 0.0220 | ±0.0006 |
| 38.1 | 9.22 | 0.0408 | ±0.0017 |

### Limits

As a test, six supercells were drawn from the harmonic phonons' own distribution of displacements, with zero-point motion. This is the rms force that the harmonic constants miss in them, as a share of the whole, at the first of 100, 300 and 600 K where it passes 40%. The test's supercell is smaller than the phonons', and has harmonic constants of its own. A large share need not shift an element's mean frequency much.

| T (K) | All atoms of S6 | Li | Ti | Zr |
| --- | --- | --- | --- | --- |
| 600 | 40% | 43% | 39% | 30% |

The bars cover the sampling alone. Incoherent scattering, absorption, scattering by several phonons and the modes' widths are left out, as is which Q and E an instrument can reach. In S6 40% of the rms force at 600 K isn't harmonic, so its values at that temperature and above are rough.

## Powder patterns and thermal motion of polymorph S6

DFT here is VASP in r²SCAN+rVV10.

The phonons here are calculated in the learned interatomic potential that was used for the structure search.

A powder pattern is how a laboratory would recognise the phase. The lines' places follow from the cell by Bragg's law, λ = 2d sin θ, and their strengths from the structure factor F = Σ f·exp(−2π² g·U·g)·exp(2πi g·r), summed over the atoms. Here g is the reciprocal vector of length 1/d, r an atom's place, U its tensor of mean square displacements, and f its scattering strength. For X-rays f starts at the atomic number and falls with sin θ/λ, and for neutrons it's a fixed length, which doesn't grow with the atomic number. Both come from standard tables for neutral, natural atoms. The wavelength is set to λ = 1.5406 Å (copper Kα₁) throughout.

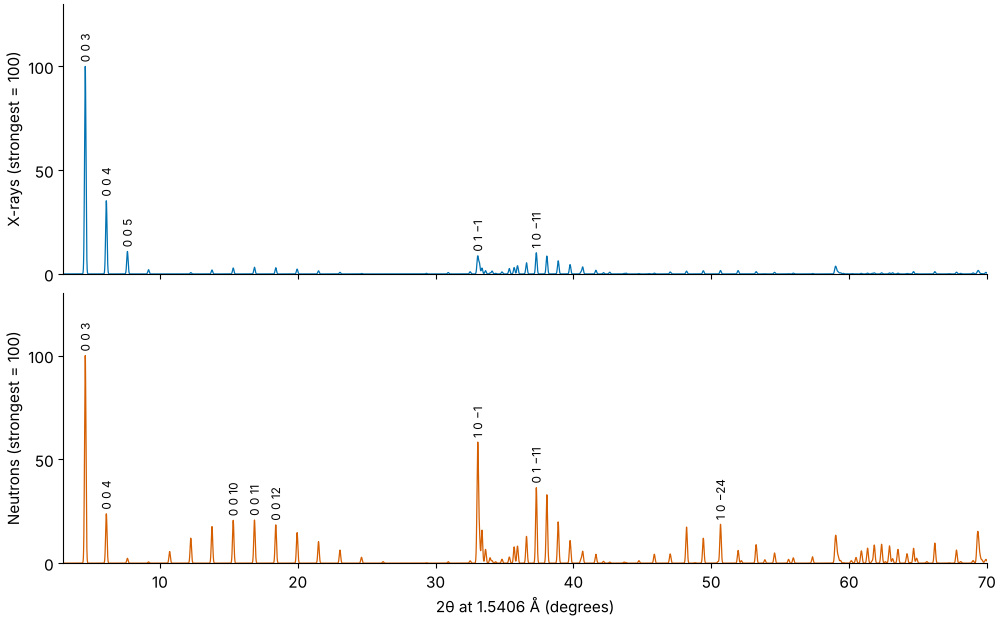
The calculated powder pattern of S6, for X-rays (top) and neutrons (bottom). Lines are given a full width of 0.12°, and some strong peaks are labelled, in the conventional cell of S6, by the reflection that adds the most at their top.

### Polymorph S6

DFT's static cell, in P1, has a = 3.104, b = 3.105 and c = 57.467 Å, with α = 90.0°, β = 90.0° and γ = 60.0°. The thermal strain comes from the learned potential's phonons in twelve strained cells. To first order it is the elastic compliance times Σ E·γ/V, where E is a mode's energy with its zero-point part, γ its Grüneisen tensor and V the volume. At 300 K that gives 0.76%, 0.76% and 0.57% along a, b and c. The cell then has a = 3.128, b = 3.128 and c = 57.792 Å, with α = 90.0°, β = 90.0° and γ = 60.0°, which is 2.1% larger in volume. The fractional coordinates are left as DFT's.

#### Thermal motion

An atom of mass m has U = Σ E·e·e*/(m·ω²), averaged over the mesh's wave vectors and summed over the branches, where E is a mode's energy with its zero-point part and e the atom's part of its eigenvector. These come from the learned potential's harmonic phonons, on a mesh of 26×26×2. A finite mesh misses a little of the longest waves' motion. At 300 K the distinct sites have the following, in Å², with B = 8π²U for the mean.

| Element and Wyckoff letter | x | y | z | Least U | Middle | Greatest | Mean U | B |
| --- | --- | --- | --- | --- | --- | --- | --- | --- |
| Li a | 0.4274 | 0.8271 | 0.6153 | 0.0360 | 0.0404 | 0.0410 | 0.0391 | 3.09 |
| Li a | 0.7998 | 0.0969 | 0.1758 | 0.0330 | 0.0383 | 0.0390 | 0.0367 | 2.90 |
| Li a | 0.7345 | 0.1348 | 0.8311 | 0.0358 | 0.0406 | 0.0411 | 0.0392 | 3.09 |
| Li a | 0.3988 | 0.8162 | 0.7877 | 0.0357 | 0.0406 | 0.0411 | 0.0392 | 3.09 |
| Li a | 0.1257 | 0.4441 | 0.2207 | 0.0222 | 0.0329 | 0.0336 | 0.0296 | 2.34 |
| Li a | 0.0822 | 0.4494 | 0.0476 | 0.0354 | 0.0401 | 0.0407 | 0.0388 | 3.06 |
| Li a | 0.0816 | 0.4487 | 0.9613 | 0.0364 | 0.0406 | 0.0413 | 0.0394 | 3.11 |
| Li a | 0.7502 | 0.1110 | 0.0905 | 0.0351 | 0.0397 | 0.0403 | 0.0384 | 3.03 |
| Li a | 0.7451 | 0.1240 | 0.9179 | 0.0361 | 0.0406 | 0.0413 | 0.0393 | 3.10 |
| Li a | 0.1159 | 0.4464 | 0.3975 | 0.0219 | 0.0328 | 0.0335 | 0.0294 | 2.32 |
| Li a | 0.4044 | 0.8257 | 0.7016 | 0.0357 | 0.0405 | 0.0411 | 0.0391 | 3.09 |
| Li a | 0.7346 | 0.1524 | 0.7447 | 0.0357 | 0.0406 | 0.0412 | 0.0391 | 3.09 |
| Li a | 0.4076 | 0.7980 | 0.8744 | 0.0365 | 0.0408 | 0.0414 | 0.0396 | 3.12 |
| Li a | 0.1126 | 0.4281 | 0.1328 | 0.0343 | 0.0391 | 0.0398 | 0.0378 | 2.98 |
| Li a | 0.7380 | 0.1667 | 0.6584 | 0.0364 | 0.0406 | 0.0412 | 0.0394 | 3.11 |
| Li a | 0.4200 | 0.8244 | 0.4422 | 0.0335 | 0.0390 | 0.0396 | 0.0374 | 2.95 |
| Li a | 0.0829 | 0.4860 | 0.5717 | 0.0363 | 0.0404 | 0.0410 | 0.0392 | 3.09 |
| Li a | 0.1074 | 0.4748 | 0.4855 | 0.0347 | 0.0394 | 0.0401 | 0.0381 | 3.01 |
| Li a | 0.4353 | 0.8068 | 0.5282 | 0.0354 | 0.0399 | 0.0405 | 0.0386 | 3.05 |
| Li a | 0.7403 | 0.1154 | 0.0046 | 0.0356 | 0.0403 | 0.0408 | 0.0389 | 3.07 |
| Ti a | 0.1194 | 0.4488 | 0.3091 | 0.0137 | 0.0148 | 0.0156 | 0.0147 | 1.16 |
| Zr a | 0.4542 | 0.7824 | 0.2679 | 0.0100 | 0.0108 | 0.0140 | 0.0116 | 0.92 |
| Zr a | 0.4530 | 0.7817 | 0.3502 | 0.0100 | 0.0108 | 0.0140 | 0.0116 | 0.92 |

| T (K) | Mean U of Li | Mean U of Ti | Mean U of Zr |
| --- | --- | --- | --- |
| 0 | 0.0126 | 0.0028 | 0.0018 |
| 100 | 0.0170 | 0.0056 | 0.0042 |
| 200 | 0.0267 | 0.0100 | 0.0079 |
| 300 | 0.0378 | 0.0147 | 0.0116 |
| 400 | 0.0493 | 0.0194 | 0.0154 |
| 600 | 0.0728 | 0.0290 | 0.0230 |
| 900 | 0.1084 | 0.0434 | 0.0344 |

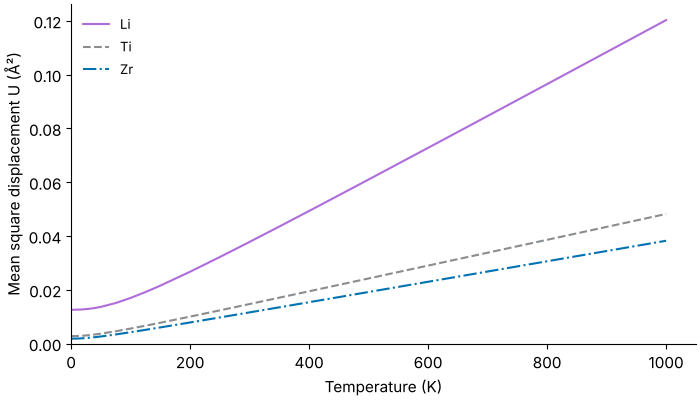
The harmonic mean square displacement along one direction in S6, averaged over directions and over each element's atoms. What remains at 0 K is zero-point motion.

#### The strongest X-ray line, worked through

For 0 0 3, d = 19.2641 Å, so 2θ = 4.58° and sin θ/λ = 0.0260 per Å. Each element's sum is over its atoms in the calculated cell of 23, and holds their phases and thermal factors.

| Element | f (electrons) | Sum, real part | Imaginary part |
| --- | --- | --- | --- |
| Li | 2.91 | −2.127 | 1.104 |
| Ti | 21.76 | 0.897 | −0.441 |
| Zr | 39.66 | 1.280 | −0.630 |

Adding f times each sum gives |F| = 71.3 electrons. The line's strength is |F|² times the number of equivalent reflections, 2, times the Lorentz and polarisation factor (1 + cos²2θ)/(sin²θ·cos θ) = 1247.9. Neutrons have the same form without the factor 1 + cos²2θ.

#### Lines

From 2θ = 3.1° to 70°, 178 distinct reflections reach 1% of the strongest for X-rays or for neutrons. These are the 150 strongest. Reflections that overlap are listed apart.

| h k l | d (Å) | 2θ (°) | Equivalents | X-ray F (electrons) | X-ray strength (strongest = 100) | Neutron F (fm) | Neutron strength (strongest = 100) |
| --- | --- | --- | --- | --- | --- | --- | --- |
| 0 0 3 | 19.2641 | 4.58 | 2 | 71.3 | 100.0 | 11.3 | 100.0 |
| 0 0 4 | 14.4481 | 6.11 | 2 | 56.6 | 35.3 | 7.4 | 23.8 |
| 0 0 5 | 11.5585 | 7.64 | 2 | 39.2 | 10.8 | 2.9 | 2.3 |
| 0 0 6 | 9.6321 | 9.17 | 2 | 20.5 | 2.1 | 1.7 | 0.6 |
| 0 0 7 | 8.2560 | 10.71 | 2 | 1.9 | 0.0 | 6.3 | 5.6 |
| 0 0 8 | 7.2240 | 12.24 | 2 | 15.4 | 0.6 | 10.5 | 12.0 |
| 0 0 9 | 6.4214 | 13.78 | 2 | 29.8 | 1.9 | 14.2 | 17.6 |
| 0 0 10 | 5.7792 | 15.32 | 2 | 40.8 | 2.9 | 17.1 | 20.6 |
| 0 0 11 | 5.2538 | 16.86 | 2 | 47.7 | 3.2 | 18.8 | 20.8 |
| 0 0 12 | 4.8160 | 18.41 | 2 | 50.3 | 3.0 | 19.4 | 18.5 |
| 0 0 13 | 4.4456 | 19.96 | 2 | 48.3 | 2.3 | 18.7 | 14.7 |
| 0 0 14 | 4.1280 | 21.51 | 2 | 42.1 | 1.5 | 16.9 | 10.4 |
| 0 0 15 | 3.8528 | 23.07 | 2 | 32.2 | 0.8 | 14.1 | 6.3 |
| 0 0 16 | 3.6120 | 24.63 | 2 | 19.9 | 0.3 | 10.0 | 2.8 |
| 0 1 0 | 2.7104 | 33.02 | 2 | 53.6 | 1.0 | 18.0 | 5.2 |
| 1 0 0 | 2.7097 | 33.03 | 2 | 55.7 | 1.1 | 16.5 | 4.4 |
| 1 1 0 | 2.7082 | 33.05 | 2 | 54.4 | 1.0 | 18.4 | 5.4 |
| 0 1 1 | 2.7074 | 33.06 | 2 | 53.5 | 1.0 | 15.7 | 4.0 |
| 0 1 −1 | 2.7073 | 33.06 | 2 | 56.1 | 1.1 | 25.6 | 10.5 |
| 1 0 1 | 2.7068 | 33.07 | 2 | 53.0 | 1.0 | 16.3 | 4.3 |
| 1 0 −1 | 2.7068 | 33.07 | 2 | 52.3 | 0.9 | 28.3 | 12.8 |
| 1 1 1 | 2.7053 | 33.09 | 2 | 56.1 | 1.1 | 25.7 | 10.5 |
| 1 1 −1 | 2.7052 | 33.09 | 2 | 52.9 | 1.0 | 16.3 | 4.3 |
| 0 1 −2 | 2.6984 | 33.17 | 2 | 46.4 | 0.7 | 15.0 | 3.6 |
| 1 0 −2 | 2.6979 | 33.18 | 2 | 48.2 | 0.8 | 13.1 | 2.7 |
| 1 1 2 | 2.6965 | 33.20 | 2 | 46.4 | 0.7 | 14.9 | 3.5 |
| 0 1 3 | 2.6841 | 33.36 | 2 | 37.0 | 0.5 | 15.4 | 3.8 |
| 0 1 −3 | 2.6838 | 33.36 | 2 | 38.3 | 0.5 | 11.6 | 2.1 |
| 1 0 3 | 2.6833 | 33.36 | 2 | 36.3 | 0.4 | 14.5 | 3.3 |
| 1 0 −3 | 2.6833 | 33.37 | 2 | 38.5 | 0.5 | 11.2 | 2.0 |
| 1 1 3 | 2.6820 | 33.38 | 2 | 39.1 | 0.5 | 11.6 | 2.1 |
| 1 1 −3 | 2.6817 | 33.39 | 2 | 37.4 | 0.5 | 13.8 | 3.0 |
| 0 1 4 | 2.6641 | 33.61 | 2 | 27.8 | 0.3 | 9.6 | 1.4 |
| 1 0 4 | 2.6633 | 33.62 | 2 | 26.9 | 0.2 | 9.7 | 1.5 |
| 1 1 −4 | 2.6616 | 33.65 | 2 | 26.6 | 0.2 | 10.0 | 1.5 |
| 0 0 22 | 2.6269 | 34.10 | 2 | 65.8 | 1.4 | 8.7 | 1.2 |
| 0 0 23 | 2.5127 | 35.70 | 2 | 102.8 | 3.1 | 23.7 | 7.8 |
| 0 1 −9 | 2.4967 | 35.94 | 2 | 48.8 | 0.7 | 9.9 | 1.3 |
| 1 0 9 | 2.4966 | 35.94 | 2 | 47.2 | 0.6 | 11.4 | 1.8 |
| 1 0 −9 | 2.4965 | 35.94 | 2 | 48.7 | 0.7 | 10.5 | 1.5 |
| 1 1 9 | 2.4958 | 35.95 | 2 | 47.6 | 0.7 | 10.6 | 1.5 |
| 0 1 10 | 2.4543 | 36.58 | 2 | 58.1 | 0.9 | 12.2 | 2.0 |
| 1 0 10 | 2.4535 | 36.60 | 2 | 57.9 | 0.9 | 12.3 | 2.0 |
| 0 1 −10 | 2.4535 | 36.60 | 2 | 56.4 | 0.9 | 13.5 | 2.4 |
| 1 0 −10 | 2.4534 | 36.60 | 2 | 56.0 | 0.9 | 15.5 | 3.2 |
| 1 1 10 | 2.4528 | 36.61 | 2 | 58.9 | 1.0 | 11.3 | 1.7 |
| 1 1 −10 | 2.4518 | 36.62 | 2 | 58.5 | 0.9 | 11.9 | 1.9 |
| 0 1 11 | 2.4092 | 37.29 | 2 | 67.2 | 1.2 | 11.2 | 1.6 |
| 1 0 11 | 2.4083 | 37.31 | 2 | 63.8 | 1.1 | 15.1 | 2.9 |
| 0 1 −11 | 2.4083 | 37.31 | 2 | 85.3 | 1.9 | 26.9 | 9.3 |
| 1 0 −11 | 2.4082 | 37.31 | 2 | 88.3 | 2.1 | 22.5 | 6.5 |
| 0 0 24 | 2.4080 | 37.31 | 2 | 65.1 | 1.1 | 20.2 | 5.3 |
| 1 1 11 | 2.4077 | 37.32 | 2 | 85.0 | 1.9 | 26.4 | 9.0 |
| 1 1 −11 | 2.4067 | 37.33 | 2 | 64.2 | 1.1 | 13.1 | 2.2 |
| 0 1 12 | 2.3624 | 38.06 | 2 | 85.5 | 1.9 | 26.9 | 9.0 |
| 1 0 12 | 2.3616 | 38.07 | 2 | 89.5 | 2.0 | 23.2 | 6.7 |
| 0 1 −12 | 2.3616 | 38.07 | 2 | 66.7 | 1.1 | 13.3 | 2.2 |
| 1 0 −12 | 2.3615 | 38.08 | 2 | 62.9 | 1.0 | 18.0 | 4.0 |
| 1 1 12 | 2.3611 | 38.08 | 2 | 63.3 | 1.0 | 16.4 | 3.3 |
| 1 1 −12 | 2.3601 | 38.10 | 2 | 86.2 | 1.9 | 27.3 | 9.2 |
| 0 1 13 | 2.3146 | 38.88 | 2 | 61.1 | 0.9 | 16.9 | 3.4 |
| 1 0 13 | 2.3138 | 38.89 | 2 | 59.6 | 0.9 | 18.6 | 4.1 |
| 0 1 −13 | 2.3137 | 38.89 | 2 | 62.5 | 0.9 | 15.0 | 2.7 |
| 1 0 −13 | 2.3137 | 38.89 | 2 | 62.6 | 0.9 | 15.0 | 2.7 |
| 1 1 13 | 2.3134 | 38.90 | 2 | 63.2 | 1.0 | 14.3 | 2.4 |
| 1 1 −13 | 2.3123 | 38.92 | 2 | 63.2 | 1.0 | 14.0 | 2.3 |
| 0 0 25 | 2.3117 | 38.93 | 2 | 66.3 | 1.1 | 16.5 | 3.2 |
| 0 1 14 | 2.2661 | 39.74 | 2 | 58.0 | 0.8 | 12.7 | 1.8 |
| 1 0 14 | 2.2653 | 39.76 | 2 | 57.9 | 0.8 | 13.0 | 1.9 |
| 1 0 −14 | 2.2652 | 39.76 | 2 | 57.1 | 0.8 | 13.9 | 2.2 |
| 0 1 −14 | 2.2652 | 39.76 | 2 | 58.8 | 0.8 | 11.9 | 1.6 |
| 1 1 14 | 2.2649 | 39.77 | 2 | 59.2 | 0.8 | 11.5 | 1.5 |
| 1 1 −14 | 2.2639 | 39.78 | 2 | 56.8 | 0.7 | 13.6 | 2.1 |
| 0 0 26 | 2.2228 | 40.55 | 2 | 62.6 | 0.9 | 13.1 | 1.9 |
| 0 1 −15 | 2.2163 | 40.68 | 2 | 49.6 | 0.5 | 11.1 | 1.4 |
| 1 1 15 | 2.2161 | 40.68 | 2 | 50.0 | 0.5 | 11.9 | 1.6 |
| 0 1 21 | 1.9315 | 47.01 | 2 | 29.3 | 0.1 | 12.7 | 1.4 |
| 1 1 −21 | 1.9298 | 47.05 | 2 | 29.1 | 0.1 | 12.6 | 1.3 |
| 0 1 22 | 1.8867 | 48.19 | 2 | 41.8 | 0.3 | 21.7 | 3.9 |
| 1 0 22 | 1.8862 | 48.21 | 2 | 39.1 | 0.2 | 24.4 | 4.9 |
| 1 1 22 | 1.8861 | 48.21 | 2 | 37.8 | 0.2 | 14.9 | 1.8 |
| 1 0 −22 | 1.8861 | 48.21 | 2 | 38.0 | 0.2 | 15.0 | 1.8 |
| 0 1 −22 | 1.8859 | 48.21 | 2 | 38.4 | 0.2 | 14.4 | 1.7 |
| 1 1 −22 | 1.8851 | 48.24 | 2 | 42.2 | 0.3 | 22.2 | 4.0 |
| 0 1 23 | 1.8431 | 49.41 | 2 | 42.6 | 0.3 | 16.0 | 2.0 |
| 1 0 23 | 1.8425 | 49.43 | 2 | 44.5 | 0.3 | 14.1 | 1.5 |
| 1 1 23 | 1.8425 | 49.43 | 2 | 43.2 | 0.3 | 17.6 | 2.4 |
| 1 0 −23 | 1.8424 | 49.43 | 2 | 44.2 | 0.3 | 16.3 | 2.1 |
| 0 1 −23 | 1.8423 | 49.43 | 2 | 42.8 | 0.3 | 17.0 | 2.3 |
| 1 1 −23 | 1.8415 | 49.45 | 2 | 43.4 | 0.3 | 16.0 | 2.0 |
| 0 1 24 | 1.8006 | 50.66 | 2 | 46.7 | 0.3 | 14.6 | 1.6 |
| 1 0 24 | 1.8000 | 50.67 | 2 | 46.3 | 0.3 | 15.0 | 1.7 |
| 1 1 24 | 1.8000 | 50.67 | 2 | 47.2 | 0.3 | 24.0 | 4.3 |
| 1 0 −24 | 1.7999 | 50.68 | 2 | 44.4 | 0.3 | 26.4 | 5.3 |
| 0 1 −24 | 1.7998 | 50.68 | 2 | 47.4 | 0.3 | 24.4 | 4.5 |
| 1 1 −24 | 1.7991 | 50.70 | 2 | 46.3 | 0.3 | 15.1 | 1.7 |
| 1 1 25 | 1.7587 | 51.95 | 2 | 45.0 | 0.3 | 14.5 | 1.5 |
| 0 1 −25 | 1.7585 | 51.96 | 2 | 44.8 | 0.3 | 14.6 | 1.5 |
| 0 1 26 | 1.7191 | 53.24 | 2 | 39.3 | 0.2 | 17.6 | 2.1 |
| 1 0 26 | 1.7186 | 53.26 | 2 | 38.6 | 0.2 | 16.9 | 2.0 |
| 1 1 −26 | 1.7178 | 53.29 | 2 | 39.6 | 0.2 | 16.2 | 1.8 |
| 0 0 34 | 1.6998 | 53.90 | 2 | 26.4 | 0.1 | 15.5 | 1.6 |
| 0 0 35 | 1.6512 | 55.62 | 2 | 32.2 | 0.1 | 16.8 | 1.8 |
| 0 0 36 | 1.6053 | 57.35 | 2 | 34.9 | 0.1 | 17.2 | 1.8 |
| 1 −1 0 | 1.5650 | 58.97 | 2 | 79.9 | 0.6 | 17.5 | 1.8 |
| −1 1 1 | 1.5644 | 58.99 | 2 | 54.1 | 0.3 | 15.8 | 1.5 |
| 1 2 0 | 1.5641 | 59.01 | 2 | 80.2 | 0.6 | 16.7 | 1.6 |
| 2 1 0 | 1.5638 | 59.02 | 2 | 80.0 | 0.6 | 17.6 | 1.8 |
| 1 2 1 | 1.5636 | 59.03 | 2 | 51.6 | 0.3 | 18.0 | 1.9 |
| 2 1 1 | 1.5632 | 59.05 | 2 | 54.6 | 0.3 | 15.2 | 1.4 |
| 0 0 37 | 1.5620 | 59.10 | 2 | 34.6 | 0.1 | 16.5 | 1.6 |
| −1 1 10 | 1.5107 | 61.31 | 2 | 28.4 | 0.1 | 15.4 | 1.3 |
| 1 −1 10 | 1.5105 | 61.32 | 2 | 28.1 | 0.1 | 15.7 | 1.4 |
| 2 1 10 | 1.5096 | 61.36 | 2 | 28.1 | 0.1 | 15.3 | 1.3 |
| 1 2 −10 | 1.5096 | 61.36 | 2 | 28.3 | 0.1 | 15.5 | 1.3 |
| 2 1 −10 | 1.5094 | 61.37 | 2 | 28.6 | 0.1 | 15.4 | 1.3 |
| −1 1 11 | 1.5000 | 61.80 | 2 | 32.9 | 0.1 | 17.3 | 1.6 |
| 1 −1 11 | 1.4998 | 61.81 | 2 | 33.1 | 0.1 | 16.9 | 1.6 |
| 1 2 11 | 1.4993 | 61.83 | 2 | 33.0 | 0.1 | 16.7 | 1.5 |
| 2 1 11 | 1.4989 | 61.85 | 2 | 33.2 | 0.1 | 16.6 | 1.5 |
| 1 2 −11 | 1.4989 | 61.85 | 2 | 32.8 | 0.1 | 17.3 | 1.6 |
| 2 1 −11 | 1.4986 | 61.86 | 2 | 32.9 | 0.1 | 17.5 | 1.7 |
| −1 1 12 | 1.4885 | 62.33 | 2 | 34.9 | 0.1 | 17.6 | 1.7 |
| 1 −1 12 | 1.4883 | 62.34 | 2 | 34.9 | 0.1 | 17.6 | 1.7 |
| 1 2 12 | 1.4879 | 62.36 | 2 | 34.5 | 0.1 | 17.8 | 1.7 |
| 2 1 12 | 1.4875 | 62.38 | 2 | 34.6 | 0.1 | 17.9 | 1.7 |
| 1 2 −12 | 1.4874 | 62.38 | 2 | 35.1 | 0.1 | 17.1 | 1.6 |
| 2 1 −12 | 1.4872 | 62.39 | 2 | 35.2 | 0.1 | 17.2 | 1.6 |
| −1 1 13 | 1.4763 | 62.90 | 2 | 33.6 | 0.1 | 17.3 | 1.6 |
| 1 −1 13 | 1.4761 | 62.91 | 2 | 34.0 | 0.1 | 16.7 | 1.5 |
| 1 2 13 | 1.4757 | 62.93 | 2 | 33.7 | 0.1 | 17.0 | 1.5 |
| 2 1 13 | 1.4753 | 62.95 | 2 | 34.1 | 0.1 | 16.8 | 1.5 |
| 1 2 −13 | 1.4752 | 62.95 | 2 | 33.8 | 0.1 | 16.6 | 1.5 |
| 2 1 −13 | 1.4750 | 62.96 | 2 | 33.7 | 0.1 | 16.9 | 1.5 |
| −1 1 14 | 1.4635 | 63.52 | 2 | 29.4 | 0.1 | 15.9 | 1.3 |
| 2 1 −14 | 1.4622 | 63.58 | 2 | 29.4 | 0.1 | 15.7 | 1.3 |
| 1 1 34 | 1.4400 | 64.68 | 2 | 54.7 | 0.2 | 20.1 | 2.1 |
| 1 0 −34 | 1.4399 | 64.68 | 2 | 56.9 | 0.2 | 17.2 | 1.5 |
| 0 1 −34 | 1.4397 | 64.69 | 2 | 55.6 | 0.2 | 21.2 | 2.3 |
| 0 1 35 | 1.4104 | 66.21 | 2 | 56.9 | 0.2 | 21.2 | 2.2 |
| 1 1 35 | 1.4101 | 66.22 | 2 | 42.2 | 0.1 | 16.1 | 1.3 |
| 1 0 35 | 1.4101 | 66.22 | 2 | 60.1 | 0.3 | 18.7 | 1.7 |
| 1 0 −35 | 1.4100 | 66.23 | 2 | 42.0 | 0.1 | 17.2 | 1.5 |
| 1 1 −35 | 1.4095 | 66.25 | 2 | 58.0 | 0.2 | 22.3 | 2.5 |
| 0 1 36 | 1.3815 | 67.78 | 2 | 45.3 | 0.1 | 16.5 | 1.3 |
| 1 0 36 | 1.3812 | 67.79 | 2 | 43.7 | 0.1 | 17.8 | 1.5 |
| 2 0 0 | 1.3549 | 69.30 | 2 | 38.2 | 0.1 | 17.6 | 1.4 |
| 0 2 1 | 1.3548 | 69.30 | 2 | 36.9 | 0.1 | 23.0 | 2.5 |
| 2 0 1 | 1.3545 | 69.32 | 2 | 41.2 | 0.1 | 18.7 | 1.6 |
| 2 2 −1 | 1.3537 | 69.36 | 2 | 36.8 | 0.1 | 22.9 | 2.4 |

### Limits

As a test, six supercells were drawn from the harmonic phonons' own distribution of displacements, with zero-point motion. This is the rms force that the harmonic constants miss in them, as a share of the whole, at the first of 100, 300 and 600 K where it passes 40%. The test's supercell is smaller than the phonons', and has harmonic constants of its own. A large share need not shift an element's mean frequency much.

| T (K) | All atoms of S6 | Li | Ti | Zr |
| --- | --- | --- | --- | --- |
| 600 | 40% | 43% | 39% | 30% |

Texture, absorption, anomalous scattering and diffuse scattering are left out. In S6 40% of the rms force at 600 K isn't harmonic, so its values at that temperature and above are rough.

## Local structure and the atoms' vibrations of polymorph S6

The phonons here are calculated in the learned interatomic potential that was used for the structure search.

Total scattering and X-ray absorption fine structure see distances between atoms, blurred by vibration. Neighbours tend to move together, so the blur is less than their separate motions would give. For two atoms joined by the unit vector d, the mean square relative displacement is σ² = d·U₁·d + d·U₂·d − 2⟨(d·u₁)(d·u₂)⟩, where U is an atom's own mean square displacement and the last term is summed over all the phonons with their phases.

### Polymorph S6

The phonons are the learned potential's, from a supercell of 3404 atoms and a mesh of 26×26×2 wave vectors. Distances are those of its static structure, with no thermal expansion.

#### Near contacts

Each row is a set of contacts that symmetry makes equal, in the first shell of its two elements. Two elements are listed if their shortest distance is within 1.25 times the larger of their nearest-neighbour distances. A shell ends at the widest gap in their distances that begins within 1.35 times the shortest. σ² is in Å². The last column is the share of the two atoms' separate motion at 300 K that their moving together removes.

| Pair | Length (Å) | In the primitive cell | σ² at 20 K | σ² at 100 K | σ² at 200 K | σ² at 300 K | σ² at 450 K | σ² at 600 K | Correlation |
| --- | --- | --- | --- | --- | --- | --- | --- | --- | --- |
| Li–Li | 3.060 | 3 | 0.0204 | 0.0228 | 0.0318 | 0.0433 | 0.0618 | 0.0809 | 41% |
| Li–Li | 3.060 | 2 | 0.0204 | 0.0228 | 0.0319 | 0.0434 | 0.0619 | 0.0811 | 41% |
| Li–Li | 3.061 | 2 | 0.0204 | 0.0230 | 0.0322 | 0.0438 | 0.0625 | 0.0819 | 42% |
| Li–Li | 3.061 | 3 | 0.0204 | 0.0229 | 0.0321 | 0.0437 | 0.0624 | 0.0817 | 42% |
| Li–Li | 3.061 | 1 | 0.0204 | 0.0228 | 0.0319 | 0.0434 | 0.0620 | 0.0812 | 41% |
| Li–Li | 3.062 | 3 | 0.0205 | 0.0230 | 0.0322 | 0.0438 | 0.0626 | 0.0819 | 42% |
| Li–Li | 3.062 | 1 | 0.0205 | 0.0230 | 0.0322 | 0.0438 | 0.0625 | 0.0819 | 42% |
| Li–Li | 3.062 | 3 | 0.0204 | 0.0228 | 0.0319 | 0.0434 | 0.0620 | 0.0811 | 41% |
| Li–Li | 3.062 | 1 | 0.0204 | 0.0228 | 0.0319 | 0.0434 | 0.0620 | 0.0812 | 41% |
| Li–Li | 3.062 | 2 | 0.0204 | 0.0230 | 0.0321 | 0.0437 | 0.0625 | 0.0818 | 42% |
| Li–Li | 3.062 | 2 | 0.0205 | 0.0230 | 0.0322 | 0.0438 | 0.0626 | 0.0820 | 42% |
| Li–Li | 3.062 | 2 | 0.0205 | 0.0230 | 0.0322 | 0.0438 | 0.0626 | 0.0820 | 42% |
| Li–Li | 3.062 | 1 | 0.0204 | 0.0229 | 0.0321 | 0.0437 | 0.0624 | 0.0818 | 42% |
| Li–Li | 3.063 | 3 | 0.0204 | 0.0230 | 0.0321 | 0.0437 | 0.0625 | 0.0818 | 42% |
| Li–Li | 3.063 | 1 | 0.0204 | 0.0229 | 0.0320 | 0.0435 | 0.0621 | 0.0813 | 42% |
| Li–Li | 3.063 | 1 | 0.0204 | 0.0229 | 0.0320 | 0.0435 | 0.0621 | 0.0813 | 42% |
| Li–Li | 3.063 | 2 | 0.0204 | 0.0229 | 0.0320 | 0.0435 | 0.0621 | 0.0813 | 42% |
| Li–Li | 3.063 | 1 | 0.0204 | 0.0230 | 0.0322 | 0.0438 | 0.0625 | 0.0819 | 42% |
| Li–Li | 3.063 | 1 | 0.0205 | 0.0230 | 0.0322 | 0.0438 | 0.0626 | 0.0820 | 42% |
| Li–Li | 3.063 | 1 | 0.0205 | 0.0230 | 0.0322 | 0.0438 | 0.0626 | 0.0820 | 42% |
| Li–Li | 3.063 | 2 | 0.0204 | 0.0229 | 0.0321 | 0.0437 | 0.0624 | 0.0818 | 42% |
| Li–Li | 3.063 | 1 | 0.0204 | 0.0229 | 0.0320 | 0.0435 | 0.0621 | 0.0814 | 42% |
| Li–Li | 3.064 | 2 | 0.0204 | 0.0229 | 0.0320 | 0.0435 | 0.0622 | 0.0814 | 42% |
| Li–Li | 3.064 | 2 | 0.0204 | 0.0229 | 0.0320 | 0.0435 | 0.0622 | 0.0814 | 42% |
| Li–Li | 3.064 | 2 | 0.0204 | 0.0229 | 0.0320 | 0.0435 | 0.0621 | 0.0814 | 42% |
| Li–Li | 3.067 | 2 | 0.0204 | 0.0228 | 0.0318 | 0.0433 | 0.0618 | 0.0809 | 39% |
| Li–Li | 3.068 | 1 | 0.0204 | 0.0228 | 0.0319 | 0.0433 | 0.0618 | 0.0809 | 39% |
| Li–Li | 3.069 | 3 | 0.0208 | 0.0235 | 0.0332 | 0.0453 | 0.0648 | 0.0849 | 45% |
| Li–Li | 3.069 | 3 | 0.0207 | 0.0233 | 0.0327 | 0.0445 | 0.0636 | 0.0834 | 43% |
| Li–Li | 3.069 | 3 | 0.0207 | 0.0234 | 0.0330 | 0.0450 | 0.0643 | 0.0843 | 45% |
| Li–Li | 3.069 | 3 | 0.0207 | 0.0234 | 0.0330 | 0.0450 | 0.0644 | 0.0843 | 45% |
| Li–Li | 3.069 | 3 | 0.0204 | 0.0229 | 0.0320 | 0.0434 | 0.0621 | 0.0813 | 35% |
| Li–Li | 3.069 | 3 | 0.0207 | 0.0234 | 0.0330 | 0.0450 | 0.0643 | 0.0843 | 44% |
| Li–Li | 3.069 | 3 | 0.0208 | 0.0234 | 0.0331 | 0.0451 | 0.0645 | 0.0845 | 45% |
| Li–Li | 3.069 | 3 | 0.0207 | 0.0234 | 0.0329 | 0.0449 | 0.0642 | 0.0841 | 44% |
| Li–Li | 3.069 | 3 | 0.0208 | 0.0235 | 0.0332 | 0.0453 | 0.0649 | 0.0850 | 45% |
| Li–Li | 3.069 | 3 | 0.0204 | 0.0229 | 0.0319 | 0.0434 | 0.0619 | 0.0811 | 35% |
| Li–Li | 3.069 | 3 | 0.0207 | 0.0234 | 0.0330 | 0.0450 | 0.0644 | 0.0843 | 45% |
| Li–Li | 3.069 | 3 | 0.0207 | 0.0234 | 0.0330 | 0.0450 | 0.0644 | 0.0843 | 45% |
| Li–Li | 3.069 | 3 | 0.0208 | 0.0234 | 0.0330 | 0.0451 | 0.0645 | 0.0845 | 45% |
| Li–Li | 3.069 | 3 | 0.0207 | 0.0233 | 0.0328 | 0.0447 | 0.0639 | 0.0837 | 43% |
| Li–Li | 3.069 | 3 | 0.0208 | 0.0234 | 0.0330 | 0.0451 | 0.0645 | 0.0845 | 45% |
| Li–Li | 3.069 | 3 | 0.0208 | 0.0234 | 0.0329 | 0.0449 | 0.0642 | 0.0841 | 43% |
| Li–Li | 3.069 | 2 | 0.0205 | 0.0229 | 0.0321 | 0.0436 | 0.0623 | 0.0816 | 39% |
| Li–Li | 3.069 | 3 | 0.0207 | 0.0234 | 0.0330 | 0.0451 | 0.0645 | 0.0845 | 45% |
| Li–Li | 3.069 | 3 | 0.0207 | 0.0233 | 0.0329 | 0.0448 | 0.0641 | 0.0839 | 44% |
| Li–Li | 3.069 | 3 | 0.0207 | 0.0234 | 0.0330 | 0.0449 | 0.0643 | 0.0842 | 44% |
| Li–Li | 3.069 | 3 | 0.0207 | 0.0234 | 0.0330 | 0.0450 | 0.0644 | 0.0843 | 45% |
| Li–Li | 3.070 | 1 | 0.0205 | 0.0230 | 0.0321 | 0.0436 | 0.0623 | 0.0816 | 39% |
| Li–Li | 3.102 | 2 | 0.0195 | 0.0219 | 0.0302 | 0.0409 | 0.0583 | 0.0762 | 33% |
| Li–Li | 3.103 | 1 | 0.0195 | 0.0219 | 0.0303 | 0.0410 | 0.0583 | 0.0763 | 33% |
| Li–Li | 3.110 | 2 | 0.0195 | 0.0219 | 0.0302 | 0.0409 | 0.0582 | 0.0761 | 33% |
| Li–Li | 3.111 | 1 | 0.0195 | 0.0219 | 0.0302 | 0.0409 | 0.0582 | 0.0762 | 33% |
| Li–Zr | 3.209 | 3 | 0.0107 | 0.0121 | 0.0170 | 0.0230 | 0.0329 | 0.0431 | 40% |
| Li–Zr | 3.211 | 3 | 0.0107 | 0.0122 | 0.0170 | 0.0231 | 0.0330 | 0.0432 | 40% |
| Ti–Ti | 3.069 | 3 | 0.0051 | 0.0081 | 0.0139 | 0.0202 | 0.0299 | 0.0397 | 34% |
| Zr–Ti | 3.008 | 3 | 0.0032 | 0.0043 | 0.0068 | 0.0097 | 0.0143 | 0.0188 | 64% |
| Zr–Ti | 3.009 | 3 | 0.0032 | 0.0043 | 0.0069 | 0.0098 | 0.0143 | 0.0189 | 64% |
| Zr–Zr | 3.069 | 3 | 0.0027 | 0.0041 | 0.0069 | 0.0100 | 0.0148 | 0.0196 | 52% |
| Zr–Zr | 3.069 | 3 | 0.0027 | 0.0040 | 0.0069 | 0.0100 | 0.0147 | 0.0195 | 52% |

Where a shell is narrow, a measurement sees its thermal σ² and the static variance of its lengths added together. By kind, and split at any gap of over 0.2 Å, these are:

| Pair | Contacts in the primitive cell | Mean length (Å) | Static variance (Å²) | Thermal σ² at 20 K (Å²) | At 300 K | Range of lengths (Å) | Range of σ² at 300 K |
| --- | --- | --- | --- | --- | --- | --- | --- |
| Li–Li | 117 | 3.068 | 0.0001 | 0.0205 | 0.0441 | 3.060 to 3.111 | 0.0409 to 0.0453 |
| Li–Zr | 6 | 3.210 | 0.0000 | 0.0107 | 0.0231 | 3.209 to 3.211 | 0.0230 to 0.0231 |
| Ti–Ti | 3 | 3.069 | 0.0000 | 0.0051 | 0.0202 | 3.069 to 3.069 | 0.0202 to 0.0202 |
| Zr–Ti | 6 | 3.009 | 0.0000 | 0.0032 | 0.0098 | 3.008 to 3.009 | 0.0097 to 0.0098 |
| Zr–Zr | 6 | 3.069 | 0.0000 | 0.0027 | 0.0100 | 3.069 to 3.069 | 0.0100 to 0.0100 |

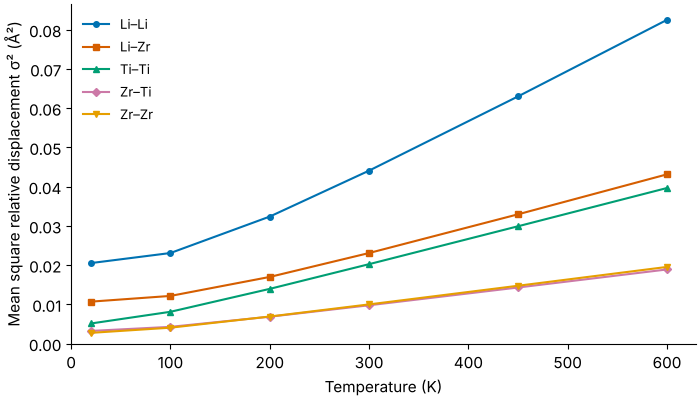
The mean σ² of each kind of near contact in S6. A stiff bond has a small value that rises slowly.

#### Pair distribution

Every pair within 13.5 Å adds a Gaussian of variance σ² at its distance. With ρᵢⱼ(r) the pairs of two elements per Å and per atom, each counted from both of its atoms, ρ the atoms per Å³ and w an element's weight, G(r) = Σ wᵢ·wⱼ·ρᵢⱼ(r)/(⟨w⟩²·r) − 4πr·ρ. Here ρ = 1/20.491. For X-rays w is taken as the atomic number, and for neutrons it is the natural element's scattering length in pymatgen's table. That length is negative for Li and Ti, whose pairs with the other elements give negative peaks. At 300 K, in 1/Å²:

| r (Å) | X-rays | neutrons |
| --- | --- | --- |
| 1.20 | −0.74 | −0.74 |
| 1.30 | −0.80 | −0.80 |
| 1.40 | −0.86 | −0.86 |
| 1.50 | −0.92 | −0.92 |
| 1.60 | −0.98 | −0.98 |
| 1.70 | −1.04 | −1.04 |
| 1.80 | −1.10 | −1.10 |
| 1.90 | −1.17 | −1.17 |
| 2.00 | −1.23 | −1.23 |
| 2.10 | −1.29 | −1.29 |
| 2.20 | −1.35 | −1.34 |
| 2.30 | −1.41 | −1.38 |
| 2.40 | −1.46 | −1.34 |
| 2.50 | −1.50 | −1.01 |
| 2.60 | −1.47 | 0.03 |
| 2.70 | −1.15 | 2.34 |
| 2.80 | 1.39 | 5.77 |
| 2.90 | 13.11 | 10.59 |
| 3.00 | 31.92 | 21.99 |
| 3.10 | 30.75 | 28.48 |
| 3.20 | 12.05 | 16.33 |
| 3.30 | 1.51 | 4.79 |
| 3.40 | −1.12 | 0.57 |
| 3.50 | −1.85 | −0.98 |
| 3.60 | −2.13 | −1.68 |
| 3.70 | −2.23 | −1.88 |
| 3.80 | −2.26 | −1.72 |
| 3.90 | −2.12 | −1.37 |
| 4.00 | −1.44 | −1.33 |
| 4.10 | 0.33 | −2.37 |
| 4.20 | 2.78 | −4.43 |
| 4.30 | 3.96 | −5.80 |
| 4.40 | 2.67 | −5.13 |
| 4.50 | 0.30 | −3.33 |
| 4.60 | −1.23 | −1.68 |
| 4.70 | −1.46 | −0.12 |
| 4.80 | −1.06 | 1.66 |
| 4.90 | −0.76 | 3.32 |
| 5.00 | 0.25 | 4.35 |
| 5.10 | 5.26 | 4.80 |
| 5.20 | 15.39 | 6.31 |
| 5.30 | 21.46 | 8.69 |
| 5.40 | 15.17 | 8.02 |
| 5.50 | 5.89 | 6.34 |
| 5.60 | 3.99 | 9.03 |
| 5.70 | 6.76 | 14.40 |
| 5.80 | 6.68 | 15.55 |
| 5.90 | 3.90 | 12.66 |
| 6.00 | 4.65 | 12.65 |
| 6.10 | 7.95 | 14.78 |
| 6.20 | 6.39 | 11.38 |
| 6.30 | 0.98 | 4.17 |
| 6.40 | −2.30 | −0.05 |
| 6.50 | −2.77 | −1.32 |
| 6.60 | −1.30 | −2.59 |
| 6.70 | 1.78 | −5.24 |
| 6.80 | 4.50 | −7.65 |
| 6.90 | 4.58 | −6.68 |
| 7.00 | 3.44 | −1.49 |
| 7.10 | 3.94 | 5.49 |
| 7.20 | 4.87 | 9.64 |
| 7.30 | 3.91 | 7.92 |
| 7.40 | 2.48 | 3.13 |
| 7.50 | 1.72 | 0.40 |
| 7.60 | 1.41 | 2.10 |
| 7.70 | 2.91 | 7.59 |
| 7.80 | 6.13 | 13.24 |
| 7.90 | 9.82 | 15.40 |
| 8.00 | 15.81 | 16.49 |

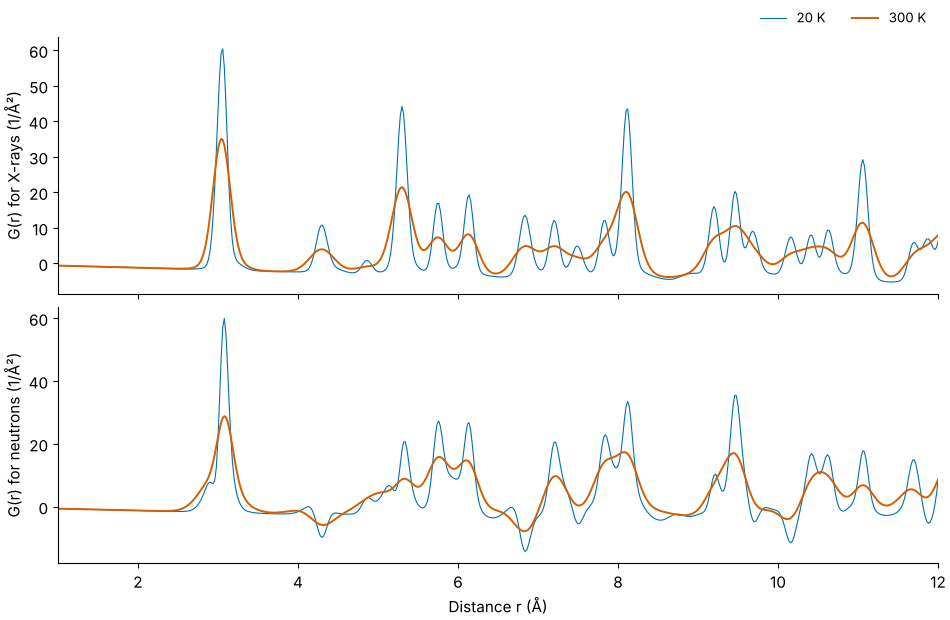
The reduced pair distribution function of S6 at 20 and 300 K, weighted for X-rays and for neutrons. The peaks' widths come from harmonic vibration alone, with no instrument's blur.

#### Kinetic energies and isotopes

An atom's kinetic energy K is half of its share of every mode's energy, and its mean force constant is its mass times its mean square angular frequency. K exceeds the classical 3kT/2 by an amount that, when hot, goes as the force constant over the mass, so among one element's sites the stiffest draws the heavy isotopes most. Modes too soft to count elsewhere are given their classical energy here. For a nominal isotope one unit heavier than the element's mean mass m, whether or not it has one, ln β = (K/kT − 3/2)/(m + 1), to first order in the mass. For the first site below at 300 K that is (42.664/25.852 − 1.5)/(6.94 + 1) = 18.93×10⁻³. Between two phases at equilibrium the difference of their 1000 ln β is the vibrational part of the fractionation, per thousand. In the heaviest elements the nucleus's size matters more.

| Element | Atoms | Nearest neighbour (Å) | K at 20 K (meV) | K at 300 K | K at 600 K | Force constant (N/m) | 1000 ln β at 300 K | At 600 K |
| --- | --- | --- | --- | --- | --- | --- | --- | --- |
| Li | 1 | 3.061 | 20.562 | 42.664 | 79.537 | 22 | 18.93 | 4.83 |
| Li | 1 | 3.067 | 20.353 | 42.565 | 79.486 | 21 | 18.45 | 4.70 |
| Li | 1 | 3.063 | 20.593 | 42.674 | 79.542 | 22 | 18.98 | 4.84 |
| Li | 1 | 3.063 | 20.584 | 42.670 | 79.540 | 22 | 18.96 | 4.83 |
| Li | 1 | 3.069 | 22.578 | 43.322 | 79.876 | 26 | 22.14 | 5.65 |
| Li | 1 | 3.062 | 20.590 | 42.673 | 79.542 | 22 | 18.98 | 4.84 |
| Li | 1 | 3.062 | 20.502 | 42.644 | 79.526 | 22 | 18.83 | 4.80 |
| Li | 1 | 3.060 | 20.595 | 42.675 | 79.543 | 22 | 18.99 | 4.84 |
| Li | 1 | 3.062 | 20.553 | 42.661 | 79.535 | 22 | 18.92 | 4.82 |
| Li | 1 | 3.069 | 22.699 | 43.371 | 79.901 | 26 | 22.38 | 5.71 |
| Li | 1 | 3.062 | 20.594 | 42.674 | 79.542 | 22 | 18.98 | 4.84 |
| Li | 1 | 3.063 | 20.585 | 42.670 | 79.540 | 22 | 18.96 | 4.83 |
| Li | 1 | 3.062 | 20.502 | 42.643 | 79.526 | 22 | 18.83 | 4.80 |
| Li | 1 | 3.060 | 20.597 | 42.674 | 79.542 | 22 | 18.98 | 4.84 |
| Li | 1 | 3.062 | 20.507 | 42.645 | 79.527 | 22 | 18.84 | 4.80 |
| Li | 1 | 3.069 | 20.278 | 42.545 | 79.475 | 21 | 18.35 | 4.67 |
| Li | 1 | 3.061 | 20.510 | 42.646 | 79.528 | 22 | 18.85 | 4.80 |
| Li | 1 | 3.060 | 20.575 | 42.667 | 79.539 | 22 | 18.95 | 4.83 |
| Li | 1 | 3.060 | 20.597 | 42.677 | 79.543 | 22 | 18.99 | 4.84 |
| Li | 1 | 3.062 | 20.598 | 42.676 | 79.543 | 22 | 18.99 | 4.84 |
| Ti | 1 | 3.008 | 14.927 | 40.899 | 78.628 | 82 | 1.68 | 0.42 |
| Zr | 1 | 3.009 | 11.791 | 40.147 | 78.246 | 100 | 0.57 | 0.14 |
| Zr | 1 | 3.008 | 11.799 | 40.149 | 78.248 | 100 | 0.58 | 0.15 |

### Limits

As a test, six supercells were drawn from the harmonic phonons' own distribution of displacements, with zero-point motion. This is the rms force that the harmonic constants miss in them, as a share of the whole, at the first of 100, 300 and 600 K where it passes 40%. The test's supercell is smaller than the phonons', and has harmonic constants of its own. A large share need not shift an element's mean frequency much.

| T (K) | All atoms of S6 | Li | Ti | Zr |
| --- | --- | --- | --- | --- |
| 600 | 40% | 43% | 39% | 30% |

The motion is harmonic, so the peaks are symmetric. These values have no error bar of their own. In S6 40% of the rms force at 600 K isn't harmonic, so its values at that temperature and above are rough.

## Optical properties of Li20Zr2Ti in polymorph S6

It is one ordered structure, in space group P1.

#### Set-up

The cell has 23 atoms, and these vectors in Å, which fix the axes x, y and z and all fractional coordinates: a₁ = (3.1039, -0.0011, 0.0009); a₂ = (-1.5525, 2.6904, 0.0010); a₃ = (-0.0090, -0.0145, 57.4674). The ground state is that of r²SCAN+rVV10 in VASP, at 600 eV on a 12×12×1 mesh, with 96 valence electrons.

```
       N       E                     dE             d eps       ncg     rms          rms(c)
DAV:   1     0.949295816042E+03    0.94930E+03   -0.54514E+04 13488   0.148E+03
DAV:   2    -0.375830855916E+02   -0.98688E+03   -0.93988E+03 17028   0.703E+02
DAV:   3    -0.182328811305E+03   -0.14475E+03   -0.13994E+03 17928   0.197E+02
DAV:   4    -0.187384918764E+03   -0.50561E+01   -0.48704E+01 13466   0.368E+01
DAV:   5    -0.188074853275E+03   -0.68993E+00   -0.68393E+00 19832   0.195E+01
DAV:   6    -0.188089541523E+03   -0.14688E-01   -0.14611E-01 15744   0.169E+00    0.522E+01
DAV:   7    -0.203506383972E+03   -0.15417E+02   -0.24956E+02 14474   0.294E+01    0.319E+01
DAV:   8    -0.146266486420E+03    0.57240E+02   -0.12256E+02 16666   0.220E+01    0.417E+01
DAV:   9    -0.151617239173E+03   -0.53508E+01   -0.25605E+01 13640   0.134E+01    0.319E+01
DAV:  10    -0.144517318458E+03    0.70999E+01   -0.39617E+01 16480   0.104E+01    0.264E+01
DAV:  11    -0.149451609702E+03   -0.49343E+01   -0.36101E+01 14248   0.189E+01    0.157E+01
DAV:  12    -0.146580264574E+03    0.28713E+01   -0.25447E+01 17640   0.102E+01    0.114E+01
DAV:  13    -0.147440995571E+03   -0.86073E+00   -0.13740E+01 14340   0.528E+00    0.118E+01
DAV:  14    -0.155090578997E+03   -0.76496E+01   -0.13965E+01 15808   0.935E+00    0.268E+01
DAV:  15    -0.149194753736E+03    0.58958E+01   -0.40037E+00 14602   0.375E+00    0.220E+01
DAV:  16    -0.149818783755E+03   -0.62403E+00   -0.13339E-01 15600   0.149E+00    0.223E+01
DAV:  17    -0.148163550749E+03    0.16552E+01   -0.29094E+00 14444   0.109E+01    0.170E+01
DAV:  18    -0.144868208347E+03    0.32953E+01   -0.83454E+00 17152   0.113E+01    0.620E+00
DAV:  19    -0.145262248833E+03   -0.39404E+00   -0.41397E-01 13396   0.236E+00    0.612E+00
DAV:  20    -0.145057538939E+03    0.20471E+00   -0.82328E-02 16858   0.131E+00    0.581E+00
DAV:  21    -0.145021360843E+03    0.36178E-01   -0.51234E-03 15242   0.303E-01    0.566E+00
DAV:  22    -0.144338276287E+03    0.68308E+00   -0.15631E+00 15864   0.300E+00    0.260E+00
DAV:  23    -0.144336400939E+03    0.18753E-02   -0.44131E-02 15686   0.967E-01    0.253E+00
DAV:  24    -0.144302037024E+03    0.34364E-01   -0.51661E-02 16892   0.836E-01    0.236E+00
DAV:  25    -0.144236362782E+03    0.65674E-01   -0.73881E-02 16024   0.627E-01    0.195E+00
DAV:  26    -0.144227865367E+03    0.84974E-02   -0.11283E-02 17128   0.449E-01    0.205E+00
DAV:  27    -0.144234220281E+03   -0.63549E-02   -0.24919E-03 17344   0.203E-01    0.206E+00
DAV:  28    -0.144174333767E+03    0.59887E-01   -0.75202E-02 15984   0.788E-01    0.136E+00
DAV:  29    -0.144168433616E+03    0.59002E-02   -0.61691E-03 15532   0.475E-01    0.112E+00
DAV:  30    -0.144166802983E+03    0.16306E-02   -0.78155E-04 17760   0.152E-01    0.110E+00
DAV:  31    -0.144167008836E+03   -0.20585E-03   -0.22887E-05 11488   0.258E-02    0.110E+00
DAV:  32    -0.144160215217E+03    0.67936E-02   -0.31292E-03 15640   0.297E-01    0.885E-01
DAV:  33    -0.144156254858E+03    0.39604E-02   -0.39180E-03 17512   0.345E-01    0.607E-01
DAV:  34    -0.144155526353E+03    0.72850E-03   -0.47463E-04 15686   0.114E-01    0.552E-01
DAV:  35    -0.144154337689E+03    0.11887E-02   -0.73180E-04 16682   0.131E-01    0.482E-01
DAV:  36    -0.144151871005E+03    0.24667E-02   -0.30217E-03 16078   0.375E-01    0.256E-01
DAV:  37    -0.144150575924E+03    0.12951E-02   -0.17539E-03 16958   0.232E-01    0.123E-01
DAV:  38    -0.144150714241E+03   -0.13832E-03   -0.56727E-04 14838   0.102E-01    0.918E-02
DAV:  39    -0.144150639496E+03    0.74745E-04   -0.69263E-05 15064   0.494E-02    0.927E-02
DAV:  40    -0.144150391148E+03    0.24835E-03   -0.99384E-05 13834   0.574E-02    0.743E-02
DAV:  41    -0.144150223765E+03    0.16738E-03   -0.28772E-04 16204   0.856E-02    0.322E-02
DAV:  42    -0.144150307167E+03   -0.83402E-04   -0.40029E-05 13132   0.348E-02    0.192E-02
DAV:  43    -0.144150316614E+03   -0.94478E-05   -0.37045E-05 13592   0.378E-02    0.158E-02
DAV:  44    -0.144150266073E+03    0.50541E-04   -0.96481E-06  7660   0.169E-02    0.776E-03
DAV:  45    -0.144150311003E+03   -0.44930E-04   -0.56133E-06  7246   0.227E-02    0.102E-02
DAV:  46    -0.144150295648E+03    0.15355E-04   -0.94183E-06  7944   0.164E-02    0.147E-02
DAV:  47    -0.144150291896E+03    0.37516E-05   -0.20248E-06  7008   0.167E-02
   1 F= -.14415029E+03 E0= -.14412423E+03  d E =-.521220E-01
```

Its density was then held while many empty bands were found on other meshes. ε₂ is the sum of the squared dipoles of all the vertical transitions at each energy, broadened by Gaussians of 0.2 eV, and ε₁ follows from it by the Kramers–Kronig relation. This treats electrons and holes as independent, so it has no excitons, no local fields and no transitions that need a phonon. These are the optical run's main settings.

```
ENCUT = 600
NBANDS = 193
ISMEAR = 0
SIGMA = 0.2
METAGGA = R2SCAN
LUSE_VDW = True
BPARAM = 11.95
CPARAM = 0.0093
ICHARG = 11
LOPTICS = True
OMEGAMAX = 120
NEDOS = 12001
CSHIFT = 0.01
```

#### Convergence

Bands cross the Fermi level, so there is no gap, and the free electrons screen light with a plasma energy ωp, which their velocities at the Fermi level set. The run has no spin. Magnetic order or a larger cell, which it doesn't allow, could open a gap. A run is complete up to its top band's lowest level, measured from the Fermi level, and VASP rounds the number of bands up to suit its processors.

On the 11×11×2 mesh VASP gives this tensor of ωp², in eV²:

```
 plasma frequency squared (from intraband transitions)
      40.027       0.000       0.005
       0.000      40.114       0.015
       0.005       0.015       1.654
```

On the 12×12×2 mesh VASP gives this tensor of ωp², in eV²:

```
 plasma frequency squared (from intraband transitions)
      29.438       0.059       0.024
       0.059      29.340       0.004
       0.024       0.004       1.981
```

On the 13×13×2 mesh VASP gives this tensor of ωp², in eV²:

```
 plasma frequency squared (from intraband transitions)
      40.270       0.011      -0.005
       0.011      40.224       0.018
      -0.005       0.018       1.815
```

| Mesh | Distinct points | Bands | Complete to (eV) | ωp² along x (eV²) | Along y | Along z |
| --- | --- | --- | --- | --- | --- | --- |
| 11×11×2 | 122 | 208 | 20.98 | 40.03 | 40.11 | 1.65 |
| 12×12×2 | 148 | 208 | 21.01 | 29.44 | 29.34 | 1.98 |
| 13×13×2 | 170 | 208 | 21.02 | 40.27 | 40.22 | 1.81 |

A metal's sums are rough, so the meshes are averaged. The free electrons add −ωp² / (ω (ω + iγ)) to the tensor, with an assumed damping γ of 0.1 eV. VASP's mean ωp² is 24.985 eV², whose root is 5.00 eV. That is rough, and its filling is smeared by 0.2 eV. The calculation of the carriers, which interpolates the bands to a far denser mesh, gave principal plasma energies of 2.154, 5.668 and 5.675 eV. Those are used from here on, along their own axes: 2.154 eV along (0.00, 0.00, 1.00), 5.668 eV along (-0.02, 1.00, 0.00) and 5.675 eV along (1.00, 0.02, 0.00).

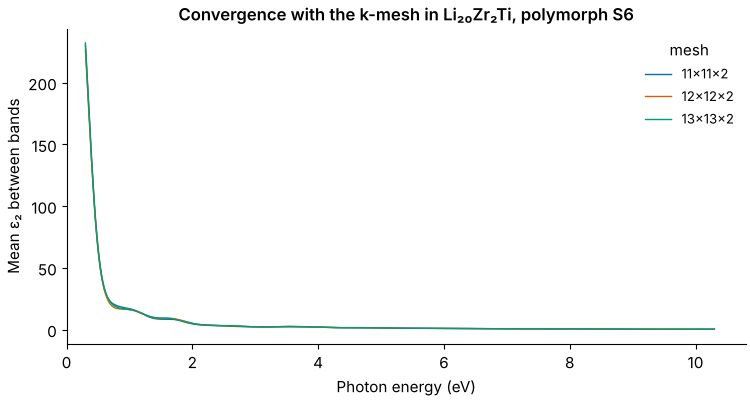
The mean ε₂ of transitions between bands on each k-mesh, as calculated, with no shift and no further smoothing.

#### The spectrum

 These are rows of VASP's imaginary part, every 0.1 eV and then every 0.5, on the 13×13×2 mesh, which has only the transitions between bands.

```
  frequency dependent IMAGINARY DIELECTRIC FUNCTION (independent particle, no local field effects) density-density
     E(ev)      X         Y         Z
    0.100000   50.407939   50.539102  508.630433
    0.200000   62.957984   63.116992  719.601708
    0.300000   49.576370   49.716359  597.666961
    0.400000   36.135917   36.277520  341.146219
    0.500000   28.833209   29.022167  144.279589
    0.600000   23.987216   24.228102   53.849589
    0.700000   20.098518   20.304311   26.036839
    0.800000   17.916973   18.023864   18.886695
    0.900000   17.652330   17.749261   15.528777
    1.000000   18.271968   18.513759   12.374079
    1.100000   18.065613   18.428072    9.429157
    1.200000   16.184606   16.462758    7.320314
    1.300000   13.559191   13.678408    6.283197
    1.400000   11.813784   11.877866    5.818880
    1.500000   11.533499   11.588888    5.370502
    1.600000   11.671239   11.674154    4.857651
    1.700000   10.852186   10.788635    4.451455
    1.800000    8.972651    8.879960    4.131893
    1.900000    6.950187    6.863246    3.762377
    2.000000    5.482207    5.413130    3.357364
    2.100000    4.622601    4.577139    2.963267
    2.200000    4.144944    4.124277    2.589092
    2.300000    3.889944    3.884421    2.316216
    2.400000    3.811459    3.809725    2.215634
    2.500000    3.848256    3.844609    2.242627
    2.600000    3.804710    3.798932    2.339301
    2.700000    3.481613    3.479177    2.467421
    2.800000    2.955838    2.956185    2.530589
    2.900000    2.492673    2.484874    2.460891
    3.000000    2.224668    2.206091    2.306413
    3.100000    2.149712    2.129121    2.141850
    3.200000    2.247736    2.228878    2.017162
    3.300000    2.449942    2.428220    2.005735
    3.400000    2.611889    2.584114    2.149059
    3.500000    2.606049    2.577477    2.350822
    3.600000    2.447675    2.428079    2.459182
    3.700000    2.260410    2.252256    2.430924
    3.800000    2.153744    2.150384    2.338333
    3.900000    2.144214    2.141075    2.290564
    4.000000    2.124969    2.125322    2.301069
    4.100000    1.985378    1.994060    2.241081
    4.200000    1.776274    1.789698    2.050684
    4.300000    1.628631    1.635565    1.854526
    4.400000    1.566880    1.561279    1.781399
    4.500000    1.535089    1.521404    1.809398
    4.600000    1.508481    1.495328    1.824238
    4.700000    1.488483    1.481512    1.770639
    4.800000    1.474729    1.473311    1.668591
    4.900000    1.461677    1.461906    1.530206
    5.000000    1.423171    1.423496    1.379999
    5.100000    1.344582    1.346112    1.271438
    5.200000    1.264653    1.266341    1.207353
    5.300000    1.223127    1.221156    1.154893
    5.400000    1.202638    1.196013    1.125366
    5.500000    1.171021    1.162963    1.133979
    5.600000    1.141087    1.134241    1.150026
    5.700000    1.139378    1.133749    1.143991
    5.800000    1.142909    1.137582    1.127169
    5.900000    1.116021    1.110762    1.101472
    6.000000    1.066428    1.061947    1.038455
    6.100000    1.008799    1.005549    0.951801
    6.200000    0.946496    0.944411    0.904882
    6.300000    0.897106    0.896276    0.934008
    6.400000    0.876517    0.875744    1.003476
    6.500000    0.871186    0.867654    1.042209
    6.600000    0.853650    0.847884    1.017367
    6.700000    0.816171    0.813159    0.939548
    6.800000    0.773852    0.775874    0.830461
    6.900000    0.740092    0.744302    0.728975
    7.000000    0.713470    0.716704    0.675905
    7.100000    0.693176    0.694281    0.673883
    7.200000    0.686509    0.687547    0.695042
    7.300000    0.689373    0.694879    0.715468
    7.400000    0.684519    0.695143    0.723985
    7.500000    0.669458    0.680775    0.712037
    7.600000    0.659370    0.669308    0.670060
    7.700000    0.659636    0.669483    0.606305
    7.800000    0.658861    0.666652    0.552702
    7.900000    0.649804    0.652344    0.527878
    8.000000    0.631155    0.630339    0.523851
    8.100000    0.602302    0.601728    0.531401
    8.200000    0.575783    0.577331    0.544355
    8.300000    0.559712    0.565039    0.547926
    8.400000    0.545754    0.555401    0.524795
    8.500000    0.532886    0.543610    0.472019
    8.600000    0.521141    0.525284    0.410742
    8.700000    0.498590    0.492685    0.368473
    8.800000    0.463178    0.454646    0.350945
    8.900000    0.428783    0.424418    0.348998
    9.000000    0.403892    0.402030    0.355874
    9.100000    0.388369    0.385928    0.368321
    9.200000    0.381355    0.378598    0.385053
    9.300000    0.378775    0.376879    0.398800
    9.400000    0.374432    0.373444    0.397575
    9.500000    0.368292    0.367723    0.385577
    9.600000    0.367368    0.365716    0.382773
    9.700000    0.372233    0.367751    0.395140
    9.800000    0.371118    0.365071    0.408318
    9.900000    0.358586    0.353792    0.411323
   10.000000    0.344050    0.340973    0.406041
   10.100000    0.336887    0.334625    0.401066
   10.200000    0.339842    0.338467    0.404830
   10.300000    0.350916    0.350763    0.413133
   10.500000    0.364421    0.363289    0.406845
   11.000000    0.378196    0.381563    0.494824
   11.500000    0.353114    0.350912    0.516577
   12.000000    0.303012    0.305461    0.396107
   12.500000    0.291998    0.292426    0.322090
   13.000000    0.285459    0.286254    0.279649
   13.500000    0.242170    0.242997    0.266413
   14.000000    0.207307    0.207945    0.245923
   14.500000    0.186452    0.186846    0.216740
   15.000000    0.173883    0.173742    0.189712
   15.500000    0.155757    0.156595    0.163623
   16.000000    0.128477    0.129149    0.148103
   16.500000    0.126702    0.127606    0.142853
   17.000000    0.103429    0.102716    0.122849
   17.500000    0.109702    0.108178    0.122734
   18.000000    0.092950    0.092308    0.095104
   18.500000    0.084054    0.084979    0.086358
   19.000000    0.068657    0.067975    0.085495
   19.500000    0.053587    0.053584    0.060502
   20.000000    0.043109    0.043107    0.052200
   20.500000    0.039719    0.039858    0.040492
```

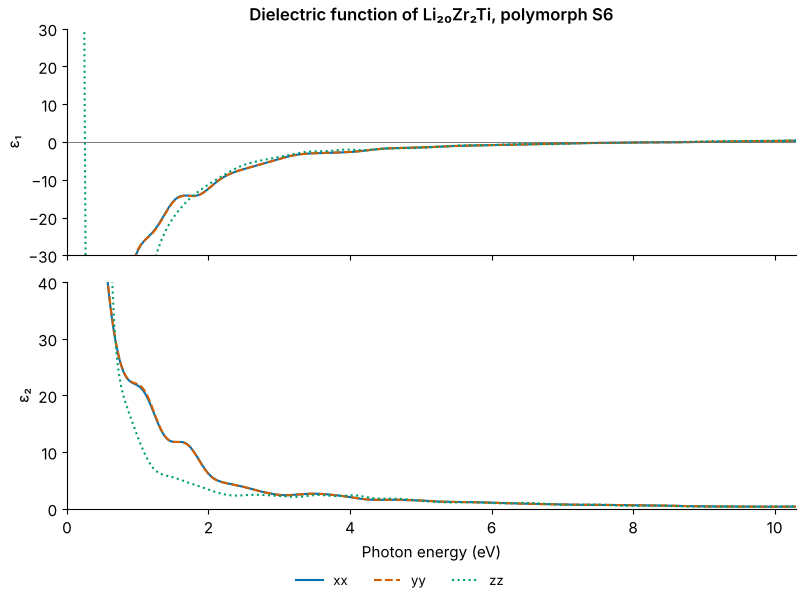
The real (top) and imaginary (bottom) diagonal parts of the dielectric tensor from independent transitions in r²SCAN+rVV10, with the free electrons' term. It is drawn from 0.1 eV, with the scales cut.

The table gives the tensor that results, in the axes above, each value as a mean over 0.02 eV. The complex index is n + ik = √ε, the absorption coefficient is α = 4πk/λ, and the reflectance face on is |(√ε − 1)/(√ε + 1)|². In the table n, k and α are those of the mean of the tensor's diagonal, and R is the mean over its three principal polarisations.

| Energy (eV) | ε₁ xx | ε₁ yy | ε₁ zz | ε₂ xx | ε₂ yy | ε₂ zz | n | k | α (1/µm) | R (%) |
| --- | --- | --- | --- | --- | --- | --- | --- | --- | --- | --- |
| 0.2 | -605.44 | -603.59 | 202.67 | 380.79 | 380.16 | 766.03 | 11.708 | 21.738 | 44.06 | 93.7 |
| 0.3 | -307.44 | -306.42 | -139.01 | 153.50 | 153.46 | 612.28 | 8.518 | 17.986 | 54.69 | 93.6 |
| 0.4 | -181.85 | -181.22 | -277.30 | 80.92 | 81.06 | 347.45 | 5.445 | 15.592 | 63.21 | 93.6 |
| 0.5 | -118.11 | -117.71 | -247.10 | 51.63 | 51.84 | 147.91 | 3.202 | 13.085 | 66.31 | 93.4 |
| 0.6 | -82.50 | -82.27 | -170.14 | 37.16 | 37.38 | 56.09 | 2.024 | 10.758 | 65.42 | 92.9 |
| 0.7 | -60.13 | -60.02 | -112.25 | 28.68 | 28.85 | 27.48 | 1.584 | 8.943 | 63.45 | 91.8 |
| 0.8 | -44.80 | -44.70 | -79.69 | 24.15 | 24.22 | 19.85 | 1.485 | 7.655 | 62.07 | 89.9 |
| 0.9 | -34.64 | -34.45 | -61.53 | 22.40 | 22.48 | 16.10 | 1.502 | 6.767 | 61.73 | 87.4 |
| 1.0 | -28.84 | -28.63 | -49.77 | 21.75 | 21.98 | 12.69 | 1.524 | 6.170 | 62.54 | 85.3 |
| 1.1 | -26.03 | -25.99 | -40.89 | 20.42 | 20.78 | 9.67 | 1.473 | 5.757 | 64.18 | 84.5 |
| 1.2 | -24.14 | -24.31 | -33.62 | 17.77 | 18.05 | 7.48 | 1.337 | 5.399 | 65.66 | 84.4 |
| 1.3 | -21.64 | -21.86 | -27.73 | 14.69 | 14.80 | 6.31 | 1.189 | 5.016 | 66.09 | 84.2 |
| 1.4 | -18.51 | -18.67 | -23.30 | 12.54 | 12.56 | 5.85 | 1.115 | 4.626 | 65.65 | 82.8 |
| 1.5 | -15.79 | -15.92 | -20.12 | 11.81 | 11.81 | 5.54 | 1.129 | 4.307 | 65.48 | 80.6 |
| 1.6 | -14.39 | -14.50 | -17.67 | 11.81 | 11.79 | 5.11 | 1.165 | 4.108 | 66.62 | 79.0 |
| 1.7 | -14.20 | -14.29 | -15.63 | 11.37 | 11.33 | 4.67 | 1.141 | 4.001 | 68.93 | 78.7 |
| 1.8 | -14.27 | -14.35 | -13.94 | 9.95 | 9.89 | 4.26 | 1.029 | 3.905 | 71.24 | 79.6 |
| 1.9 | -13.71 | -13.76 | -12.53 | 7.94 | 7.87 | 3.82 | 0.872 | 3.754 | 72.29 | 80.8 |
| 2.0 | -12.37 | -12.38 | -11.25 | 6.19 | 6.12 | 3.36 | 0.738 | 3.542 | 71.80 | 81.5 |
| 2.1 | -10.79 | -10.78 | -10.06 | 5.16 | 5.12 | 2.95 | 0.665 | 3.314 | 70.54 | 81.0 |
| 2.2 | -9.46 | -9.45 | -8.93 | 4.68 | 4.65 | 2.61 | 0.639 | 3.113 | 69.41 | 79.7 |
| 2.3 | -8.49 | -8.48 | -7.85 | 4.40 | 4.38 | 2.38 | 0.631 | 2.945 | 68.65 | 78.2 |
| 2.4 | -7.76 | -7.76 | -6.87 | 4.14 | 4.13 | 2.31 | 0.629 | 2.803 | 68.19 | 76.6 |
| 2.5 | -7.18 | -7.18 | -6.08 | 3.85 | 3.84 | 2.37 | 0.625 | 2.684 | 68.01 | 75.0 |
| 2.6 | -6.66 | -6.65 | -5.50 | 3.52 | 3.51 | 2.45 | 0.613 | 2.578 | 67.94 | 73.7 |
| 2.7 | -6.13 | -6.13 | -5.06 | 3.18 | 3.18 | 2.46 | 0.594 | 2.475 | 67.73 | 72.6 |
| 2.8 | -5.59 | -5.60 | -4.68 | 2.88 | 2.87 | 2.41 | 0.574 | 2.370 | 67.26 | 71.6 |
| 2.9 | -5.05 | -5.06 | -4.31 | 2.63 | 2.62 | 2.34 | 0.558 | 2.263 | 66.51 | 70.4 |
| 3.0 | -4.50 | -4.51 | -3.96 | 2.45 | 2.44 | 2.25 | 0.553 | 2.152 | 65.44 | 68.6 |
| 3.1 | -3.97 | -3.98 | -3.62 | 2.39 | 2.38 | 2.16 | 0.565 | 2.044 | 64.21 | 65.9 |
| 3.2 | -3.54 | -3.55 | -3.24 | 2.45 | 2.43 | 2.09 | 0.596 | 1.949 | 63.23 | 62.5 |
| 3.3 | -3.25 | -3.26 | -2.86 | 2.55 | 2.53 | 2.12 | 0.639 | 1.879 | 62.83 | 58.9 |
| 3.4 | -3.08 | -3.08 | -2.57 | 2.63 | 2.61 | 2.27 | 0.682 | 1.837 | 63.30 | 56.0 |
| 3.5 | -2.99 | -2.98 | -2.47 | 2.66 | 2.64 | 2.41 | 0.706 | 1.820 | 64.57 | 54.5 |
| 3.6 | -2.94 | -2.93 | -2.46 | 2.61 | 2.60 | 2.42 | 0.703 | 1.809 | 66.00 | 54.4 |
| 3.7 | -2.89 | -2.87 | -2.39 | 2.51 | 2.50 | 2.31 | 0.684 | 1.785 | 66.93 | 54.5 |
| 3.8 | -2.82 | -2.81 | -2.21 | 2.39 | 2.38 | 2.23 | 0.666 | 1.749 | 67.37 | 54.2 |
| 3.9 | -2.76 | -2.74 | -2.04 | 2.24 | 2.23 | 2.27 | 0.655 | 1.716 | 67.83 | 53.7 |
| 4.0 | -2.67 | -2.65 | -2.03 | 2.05 | 2.05 | 2.37 | 0.638 | 1.691 | 68.54 | 54.0 |
| 4.1 | -2.52 | -2.51 | -2.14 | 1.85 | 1.86 | 2.33 | 0.606 | 1.660 | 68.99 | 54.8 |
| 4.2 | -2.32 | -2.31 | -2.18 | 1.69 | 1.69 | 2.12 | 0.570 | 1.610 | 68.56 | 55.2 |
| 4.3 | -2.09 | -2.09 | -2.07 | 1.59 | 1.60 | 1.90 | 0.550 | 1.544 | 67.30 | 54.2 |
| 4.4 | -1.88 | -1.89 | -1.88 | 1.57 | 1.57 | 1.79 | 0.555 | 1.480 | 66.01 | 51.9 |
| 4.5 | -1.73 | -1.74 | -1.73 | 1.59 | 1.58 | 1.78 | 0.574 | 1.437 | 65.54 | 49.5 |
| 4.6 | -1.65 | -1.65 | -1.67 | 1.60 | 1.59 | 1.78 | 0.587 | 1.415 | 65.97 | 48.1 |
| 4.7 | -1.59 | -1.59 | -1.66 | 1.58 | 1.57 | 1.75 | 0.584 | 1.398 | 66.62 | 47.7 |
| 4.8 | -1.53 | -1.52 | -1.66 | 1.54 | 1.53 | 1.67 | 0.573 | 1.378 | 67.04 | 47.6 |
| 4.9 | -1.47 | -1.46 | -1.64 | 1.50 | 1.50 | 1.54 | 0.560 | 1.355 | 67.30 | 47.5 |
| 5.0 | -1.43 | -1.42 | -1.57 | 1.46 | 1.46 | 1.40 | 0.541 | 1.329 | 67.35 | 47.7 |
| 5.1 | -1.39 | -1.38 | -1.44 | 1.38 | 1.38 | 1.29 | 0.521 | 1.295 | 66.92 | 47.8 |
| 5.2 | -1.31 | -1.31 | -1.33 | 1.29 | 1.29 | 1.22 | 0.506 | 1.253 | 66.02 | 47.3 |
| 5.3 | -1.20 | -1.20 | -1.22 | 1.24 | 1.24 | 1.15 | 0.501 | 1.208 | 64.91 | 46.1 |
| 5.4 | -1.12 | -1.12 | -1.09 | 1.22 | 1.21 | 1.11 | 0.505 | 1.167 | 63.90 | 44.4 |
| 5.5 | -1.05 | -1.05 | -0.96 | 1.20 | 1.19 | 1.12 | 0.515 | 1.136 | 63.30 | 42.5 |
| 5.6 | -1.00 | -1.00 | -0.90 | 1.17 | 1.17 | 1.16 | 0.524 | 1.114 | 63.20 | 41.2 |
| 5.7 | -0.95 | -0.94 | -0.89 | 1.15 | 1.14 | 1.17 | 0.527 | 1.097 | 63.38 | 40.4 |
| 5.8 | -0.90 | -0.90 | -0.89 | 1.13 | 1.13 | 1.14 | 0.524 | 1.083 | 63.64 | 40.0 |
| 5.9 | -0.88 | -0.87 | -0.87 | 1.11 | 1.10 | 1.08 | 0.515 | 1.066 | 63.76 | 40.0 |
| 6.0 | -0.85 | -0.84 | -0.82 | 1.07 | 1.07 | 1.01 | 0.502 | 1.044 | 63.47 | 40.0 |
| 6.1 | -0.82 | -0.81 | -0.73 | 1.02 | 1.02 | 0.95 | 0.492 | 1.014 | 62.72 | 39.5 |
| 6.2 | -0.77 | -0.77 | -0.64 | 0.97 | 0.97 | 0.94 | 0.490 | 0.983 | 61.77 | 38.5 |
| 6.3 | -0.72 | -0.72 | -0.57 | 0.94 | 0.93 | 0.98 | 0.496 | 0.956 | 61.05 | 37.1 |
| 6.4 | -0.68 | -0.67 | -0.55 | 0.91 | 0.91 | 1.02 | 0.502 | 0.941 | 61.02 | 36.2 |
| 6.5 | -0.64 | -0.64 | -0.58 | 0.88 | 0.88 | 1.03 | 0.498 | 0.931 | 61.37 | 36.1 |
| 6.6 | -0.60 | -0.60 | -0.61 | 0.84 | 0.84 | 0.99 | 0.486 | 0.917 | 61.31 | 36.3 |
| 6.7 | -0.56 | -0.55 | -0.62 | 0.81 | 0.81 | 0.92 | 0.473 | 0.894 | 60.73 | 36.3 |
| 6.8 | -0.51 | -0.50 | -0.61 | 0.78 | 0.79 | 0.84 | 0.462 | 0.869 | 59.88 | 36.0 |
| 6.9 | -0.47 | -0.46 | -0.56 | 0.76 | 0.76 | 0.75 | 0.453 | 0.840 | 58.72 | 35.6 |
| 7.0 | -0.43 | -0.43 | -0.48 | 0.74 | 0.74 | 0.69 | 0.448 | 0.805 | 57.15 | 34.7 |
| 7.1 | -0.39 | -0.38 | -0.39 | 0.71 | 0.71 | 0.67 | 0.453 | 0.770 | 55.43 | 33.0 |
| 7.2 | -0.34 | -0.33 | -0.32 | 0.70 | 0.70 | 0.68 | 0.467 | 0.742 | 54.14 | 30.9 |
| 7.3 | -0.30 | -0.29 | -0.29 | 0.69 | 0.70 | 0.71 | 0.483 | 0.725 | 53.67 | 29.1 |
| 7.4 | -0.27 | -0.27 | -0.28 | 0.69 | 0.70 | 0.72 | 0.492 | 0.718 | 53.83 | 28.2 |
| 7.5 | -0.25 | -0.25 | -0.29 | 0.68 | 0.69 | 0.72 | 0.492 | 0.711 | 54.07 | 28.0 |
| 7.6 | -0.23 | -0.23 | -0.31 | 0.67 | 0.68 | 0.68 | 0.485 | 0.700 | 53.96 | 28.1 |
| 7.7 | -0.21 | -0.21 | -0.31 | 0.66 | 0.67 | 0.62 | 0.476 | 0.683 | 53.29 | 28.1 |
| 7.8 | -0.19 | -0.19 | -0.26 | 0.65 | 0.66 | 0.55 | 0.470 | 0.658 | 52.05 | 27.8 |
| 7.9 | -0.16 | -0.17 | -0.20 | 0.64 | 0.64 | 0.51 | 0.472 | 0.632 | 50.58 | 26.7 |
| 8.0 | -0.14 | -0.15 | -0.13 | 0.63 | 0.63 | 0.50 | 0.480 | 0.610 | 49.47 | 25.2 |
| 8.1 | -0.13 | -0.13 | -0.08 | 0.62 | 0.62 | 0.51 | 0.490 | 0.596 | 48.92 | 23.9 |
| 8.2 | -0.12 | -0.12 | -0.06 | 0.61 | 0.61 | 0.53 | 0.496 | 0.587 | 48.83 | 23.2 |
| 8.3 | -0.12 | -0.11 | -0.05 | 0.60 | 0.60 | 0.53 | 0.494 | 0.583 | 49.03 | 23.1 |
| 8.4 | -0.12 | -0.12 | -0.06 | 0.57 | 0.58 | 0.52 | 0.483 | 0.574 | 48.89 | 23.6 |
| 8.5 | -0.10 | -0.11 | -0.05 | 0.54 | 0.54 | 0.48 | 0.468 | 0.554 | 47.77 | 24.0 |
| 8.6 | -0.08 | -0.09 | -0.03 | 0.50 | 0.51 | 0.43 | 0.459 | 0.526 | 45.81 | 23.6 |
| 8.7 | -0.06 | -0.06 | 0.02 | 0.48 | 0.48 | 0.40 | 0.459 | 0.495 | 43.64 | 22.6 |
| 8.8 | -0.03 | -0.04 | 0.06 | 0.46 | 0.45 | 0.38 | 0.463 | 0.466 | 41.54 | 21.3 |
| 8.9 | 0.00 | -0.01 | 0.11 | 0.43 | 0.43 | 0.37 | 0.472 | 0.437 | 39.41 | 19.9 |
| 9.0 | 0.03 | 0.03 | 0.15 | 0.41 | 0.41 | 0.37 | 0.486 | 0.411 | 37.45 | 18.2 |
| 9.1 | 0.06 | 0.06 | 0.19 | 0.40 | 0.40 | 0.38 | 0.504 | 0.391 | 36.05 | 16.6 |
| 9.2 | 0.09 | 0.09 | 0.21 | 0.39 | 0.39 | 0.39 | 0.520 | 0.378 | 35.22 | 15.4 |
| 9.3 | 0.11 | 0.11 | 0.22 | 0.39 | 0.38 | 0.40 | 0.532 | 0.367 | 34.55 | 14.5 |
| 9.4 | 0.14 | 0.13 | 0.23 | 0.38 | 0.37 | 0.40 | 0.540 | 0.354 | 33.70 | 13.6 |
| 9.5 | 0.16 | 0.16 | 0.25 | 0.37 | 0.37 | 0.38 | 0.550 | 0.338 | 32.53 | 12.7 |
| 9.6 | 0.18 | 0.18 | 0.28 | 0.36 | 0.36 | 0.37 | 0.563 | 0.321 | 31.23 | 11.7 |
| 9.7 | 0.21 | 0.21 | 0.31 | 0.36 | 0.35 | 0.36 | 0.581 | 0.308 | 30.24 | 10.6 |
| 9.8 | 0.23 | 0.23 | 0.34 | 0.35 | 0.35 | 0.37 | 0.599 | 0.299 | 29.70 | 9.6 |
| 9.9 | 0.25 | 0.26 | 0.37 | 0.36 | 0.35 | 0.38 | 0.615 | 0.294 | 29.49 | 8.9 |
| 10.0 | 0.27 | 0.28 | 0.39 | 0.36 | 0.35 | 0.39 | 0.630 | 0.291 | 29.47 | 8.2 |
| 10.1 | 0.29 | 0.30 | 0.41 | 0.36 | 0.36 | 0.41 | 0.644 | 0.290 | 29.64 | 7.7 |
| 10.2 | 0.31 | 0.31 | 0.42 | 0.36 | 0.36 | 0.42 | 0.656 | 0.291 | 30.13 | 7.3 |
| 10.5 | 0.33 | 0.33 | 0.42 | 0.36 | 0.36 | 0.43 | 0.666 | 0.289 | 30.75 | 6.9 |
| 11.0 | 0.37 | 0.37 | 0.51 | 0.38 | 0.38 | 0.49 | 0.710 | 0.293 | 32.64 | 5.8 |
| 11.5 | 0.41 | 0.41 | 0.33 | 0.35 | 0.35 | 0.52 | 0.684 | 0.296 | 34.48 | 6.4 |
| 12.0 | 0.42 | 0.42 | 0.36 | 0.31 | 0.31 | 0.40 | 0.681 | 0.252 | 30.59 | 5.7 |
| 12.5 | 0.45 | 0.45 | 0.39 | 0.30 | 0.30 | 0.32 | 0.692 | 0.222 | 28.14 | 5.0 |
| 13.0 | 0.48 | 0.48 | 0.45 | 0.29 | 0.29 | 0.28 | 0.712 | 0.200 | 26.30 | 4.1 |
| 13.5 | 0.48 | 0.48 | 0.49 | 0.24 | 0.24 | 0.27 | 0.716 | 0.173 | 23.61 | 3.7 |
| 14.0 | 0.52 | 0.52 | 0.49 | 0.21 | 0.21 | 0.25 | 0.732 | 0.154 | 21.88 | 3.2 |
| 14.5 | 0.55 | 0.54 | 0.52 | 0.19 | 0.19 | 0.21 | 0.745 | 0.134 | 19.65 | 2.7 |
| 15.0 | 0.57 | 0.57 | 0.56 | 0.17 | 0.17 | 0.19 | 0.759 | 0.117 | 17.84 | 2.3 |
| 15.5 | 0.59 | 0.59 | 0.57 | 0.15 | 0.15 | 0.17 | 0.772 | 0.103 | 16.12 | 2.0 |
| 16.0 | 0.62 | 0.62 | 0.62 | 0.13 | 0.14 | 0.16 | 0.791 | 0.090 | 14.52 | 1.6 |
| 16.5 | 0.64 | 0.64 | 0.62 | 0.12 | 0.12 | 0.14 | 0.800 | 0.079 | 13.21 | 1.4 |
| 17.0 | 0.67 | 0.67 | 0.66 | 0.11 | 0.11 | 0.12 | 0.820 | 0.069 | 11.95 | 1.1 |
| 17.5 | 0.68 | 0.68 | 0.67 | 0.11 | 0.11 | 0.12 | 0.827 | 0.068 | 12.02 | 1.0 |
| 18.0 | 0.70 | 0.70 | 0.68 | 0.09 | 0.09 | 0.10 | 0.834 | 0.056 | 10.28 | 0.9 |
| 18.5 | 0.71 | 0.71 | 0.71 | 0.09 | 0.09 | 0.09 | 0.844 | 0.052 | 9.83 | 0.8 |
| 19.0 | 0.73 | 0.72 | 0.72 | 0.07 | 0.07 | 0.08 | 0.851 | 0.042 | 8.04 | 0.7 |
| 19.5 | 0.75 | 0.75 | 0.73 | 0.05 | 0.05 | 0.06 | 0.862 | 0.033 | 6.57 | 0.6 |
| 20.0 | 0.77 | 0.77 | 0.75 | 0.04 | 0.04 | 0.05 | 0.873 | 0.027 | 5.40 | 0.5 |
| 20.5 | 0.79 | 0.79 | 0.78 | 0.04 | 0.04 | 0.04 | 0.885 | 0.023 | 4.68 | 0.4 |

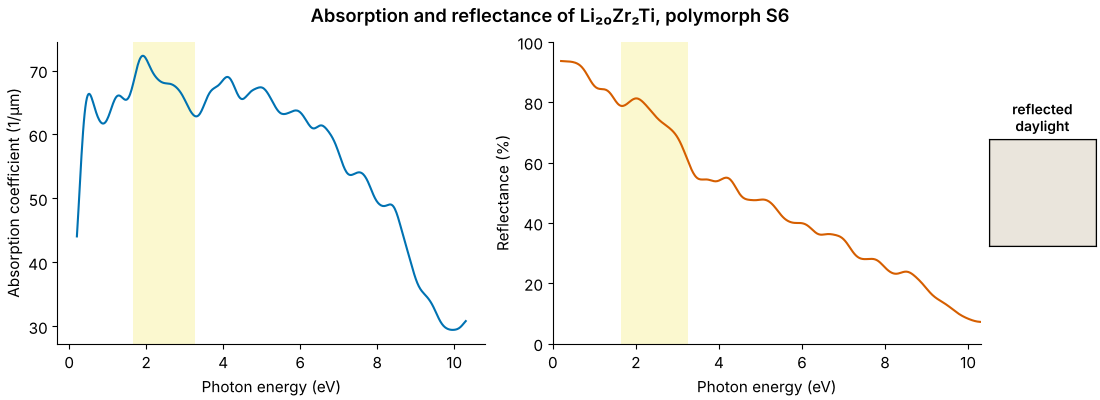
The absorption coefficient of the mean permittivity (left), and the reflectance face on as a mean over polarisations, smoothed by 0.05 eV (middle). Yellow marks the visible range. The square is the colour of reflected daylight.

Reflected daylight has the CIELAB coordinates L* 91, a* 0, b* 5, which is pale yellow.

#### Energy loss and films

A fast electron loses energy in proportion to −Im(1/ε), which peaks at a plasmon, where ε₁ passes through zero. A peak at which ε₁ stays far from zero comes from transitions between bands, and the main plasmon can lie above the range shown. Local fields, which are left out, move such peaks.

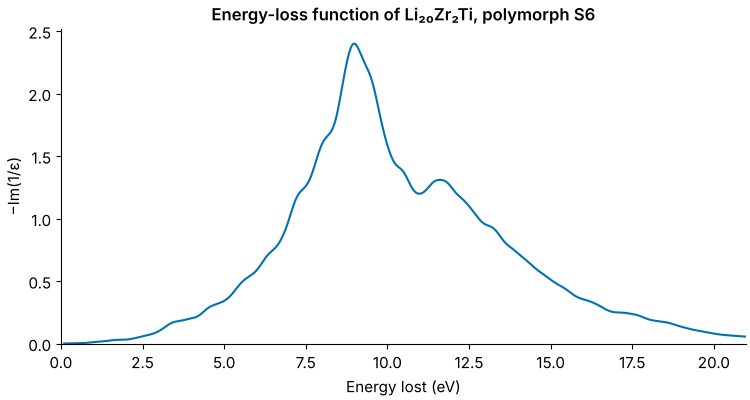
The loss function of the mean permittivity, as fast electrons would see it at small angles, smoothed by 0.1 eV.

| Peak (eV) | −Im(1/ε) | ε₁ there | ε₂ there |
| --- | --- | --- | --- |
| 8.98 | 2.40 | 0.06 | 0.40 |

A free-standing film of thickness d passes the share |(1 − r²) e^(iδ) / (1 − r² e^(2iδ))|² of the light, with r = (√ε − 1)/(√ε + 1) and δ = 2π √ε d/λ. The table gives it in %, for the mean permittivity.

| Wavelength (nm) | 5 nm | 20 nm | 50 nm |
| --- | --- | --- | --- |
| 193 | 84.8 | 45.4 | 8.6 |
| 248 | 82.1 | 39.7 | 6.4 |
| 355 | 78.7 | 35.3 | 6.0 |
| 405 | 81.4 | 37.0 | 6.1 |
| 486 | 77.9 | 30.2 | 4.2 |
| 589 | 74.4 | 24.2 | 2.8 |
| 656 | 68.0 | 18.9 | 2.0 |
| 1064 | 58.8 | 13.3 | 1.5 |
| 1550 | 53.8 | 9.8 | 1.1 |
| 2500 | 28.9 | 3.2 | 0.3 |

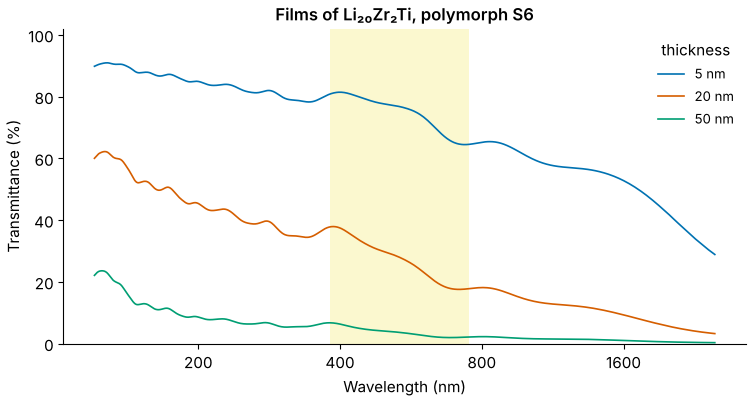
The transmittance of free-standing films of fine grains. Yellow marks the visible range.

#### Error bars

Each value was found again on each mesh alone. Its error bar is their standard deviation. The meshes are close to each other, and all have the same count along a₃, so that covers only part of the sampling's error, and not the smearing, the functional or the assumed damping. Every mesh has the carriers' plasma energies, whose own error is left out.

|  | Value | 11×11×2 | 12×12×2 | 13×13×2 | ± |
| --- | --- | --- | --- | --- | --- |
| Plasma edge along x, where ε₁ first rises through zero (eV) | 8.91 | 8.96 | 8.77 | 8.96 | 0.11 |
| Plasma edge along y, where ε₁ first rises through zero (eV) | 8.93 | 8.96 | 8.80 | 8.96 | 0.09 |
| Reflectance at 193 nm (%) | 36.1 | 36.8 | 35.6 | 35.8 | 0.7 |
| Reflectance at 450 nm (%) | 72.1 | 72.8 | 72.3 | 71.2 | 0.8 |
| Reflectance at 589 nm (%) | 81.0 | 80.6 | 81.0 | 81.3 | 0.3 |
| Reflectance at 1550 nm (%) | 89.9 | 89.4 | 90.0 | 90.1 | 0.4 |

#### Limits

n, k, α, the loss function and the films use the plain mean of ε, which is rough wherever ε₁ has unlike signs along the axes.



## Fermi surface and conduction of Li20Zr2Ti (S6)

The bands are VASP's, in r²SCAN, with a Hubbard U where the polymorph has one.

The values are those of state S6, which stands for the polymorph.

The cell, in Å, is the one relaxed in r²SCAN+rVV10, with 23 atoms. Tensors are in its Cartesian frame.

```
    3.1039    -0.0011     0.0009
   -1.5525     2.6904     0.0010
   -0.0090    -0.0145    57.4674
```

The density was found in r²SCAN without spin polarisation or U, in VASP, with plane waves to 500 eV on a 12×12×2 mesh. The density didn't settle in a first try, of 100 steps, which the time below includes. The levels were then calculated on a 24×24×4 mesh, at 1156 distinct points, and BoltzTraP2's Fourier series carried them to a 189×189×9 one. The series was made smooth as if the cell were 22 Å long, since the dispersion along a longer one would fade between the calculated points. All that took 7634 s on 60 CPUs (AMD EPYC). These are the levels of the 8 bands that come nearest to the Fermi level, in eV from VASP's value of it, at the 120 points where one is nearest.

| k | Band 40 | Band 41 | Band 46 | Band 47 | Band 48 | Band 50 | Band 51 | Band 54 |
| --- | --- | --- | --- | --- | --- | --- | --- | --- |
| (−0.458, 0.042, 0.25) | −0.573 | −0.499 | 0.000 | 0.193 | 0.319 | 0.665 | 0.803 | 1.093 |
| (0, 0.333, 0.25) | −1.707 | −1.635 | −0.964 | −0.803 | −0.626 | −0.226 | 0.000 | 0.753 |
| (0.458, −0.417, 0.25) | −0.575 | −0.500 | 0.000 | 0.187 | 0.317 | 0.668 | 0.808 | 1.087 |
| (−0.458, −0.333, 0.25) | −0.033 | 0.000 | 0.369 | 0.452 | 0.531 | 0.791 | 0.927 | 1.428 |
| (−0.417, −0.042, 0.25) | −0.573 | −0.499 | 0.000 | 0.193 | 0.319 | 0.665 | 0.802 | 1.093 |
| (−0.417, 0.375, 0) | −1.070 | −1.000 | −0.324 | −0.300 | −0.001 | 0.387 | 0.539 | 0.987 |
| (−0.375, 0.417, 0) | −1.071 | −1.001 | −0.325 | −0.300 | −0.001 | 0.386 | 0.538 | 0.986 |
| (−0.333, 0.333, 0.25) | −1.707 | −1.630 | −0.957 | −0.807 | −0.617 | −0.218 | 0.001 | 0.754 |
| (0.417, −0.458, 0.25) | −0.576 | −0.500 | −0.001 | 0.187 | 0.317 | 0.667 | 0.807 | 1.087 |
| (0, −0.333, 0.25) | −1.708 | −1.632 | −0.960 | −0.809 | −0.620 | −0.222 | −0.001 | 0.753 |
| (0.458, 0.208, 0.5) | −0.033 | −0.001 | 0.369 | 0.468 | 0.515 | 0.768 | 0.944 | 1.431 |
| (0.458, 0.333, 0.5) | −0.033 | 0.001 | 0.366 | 0.468 | 0.512 | 0.765 | 0.940 | 1.427 |
| (0, 0.125, 0) | −3.133 | −3.109 | −2.168 | −1.908 | −1.692 | −1.145 | −0.783 | 0.002 |
| (−0.125, 0.125, 0) | −3.133 | −3.109 | −2.167 | −1.907 | −1.692 | −1.144 | −0.783 | 0.002 |
| (0, 0.167, 0) | −2.920 | −2.900 | −1.965 | −1.703 | −1.517 | −0.988 | −0.601 | 0.002 |
| (−0.167, 0.167, 0) | −2.919 | −2.899 | −1.964 | −1.703 | −1.516 | −0.987 | −0.600 | 0.002 |
| (0.042, 0.333, 0) | −1.556 | −1.460 | −0.713 | −0.702 | −0.354 | 0.002 | 0.168 | 0.818 |
| (−0.042, 0.375, 0) | −1.556 | −1.461 | −0.713 | −0.702 | −0.354 | 0.002 | 0.168 | 0.818 |
| (0.333, 0, 0.25) | −1.707 | −1.630 | −0.957 | −0.808 | −0.615 | −0.216 | 0.002 | 0.760 |
| (0.458, 0.208, 0.25) | −0.033 | −0.002 | 0.370 | 0.457 | 0.531 | 0.791 | 0.932 | 1.431 |
| (0.458, 0.333, 0.25) | −0.032 | −0.002 | 0.373 | 0.441 | 0.547 | 0.810 | 0.914 | 1.429 |
| (0.292, 0.5, 0.25) | −0.582 | −0.541 | 0.002 | 0.174 | 0.353 | 0.561 | 0.646 | 1.063 |
| (−0.208, 0.5, 0.25) | −0.583 | −0.542 | 0.002 | 0.174 | 0.353 | 0.559 | 0.648 | 1.061 |
| (0.083, 0.042, 0.5) | −3.274 | −3.065 | −2.214 | −1.996 | −1.704 | −1.135 | −0.901 | −0.002 |
| (−0.125, 0.042, 0.5) | −3.274 | −3.064 | −2.214 | −1.996 | −1.704 | −1.135 | −0.901 | −0.002 |
| (0.042, 0.083, 0.5) | −3.274 | −3.065 | −2.214 | −1.996 | −1.704 | −1.135 | −0.901 | −0.002 |
| (−0.125, 0.083, 0.5) | −3.274 | −3.064 | −2.214 | −1.996 | −1.704 | −1.135 | −0.901 | −0.002 |
| (−0.083, 0.125, 0.5) | −3.274 | −3.065 | −2.214 | −1.996 | −1.704 | −1.135 | −0.901 | −0.002 |
| (−0.042, 0.125, 0.5) | −3.274 | −3.065 | −2.214 | −1.996 | −1.704 | −1.135 | −0.901 | −0.002 |
| (0.5, 0.208, 0.5) | −0.590 | −0.527 | −0.002 | 0.188 | 0.342 | 0.551 | 0.674 | 1.073 |
| (0.5, 0.292, 0.5) | −0.591 | −0.527 | −0.002 | 0.187 | 0.342 | 0.551 | 0.674 | 1.072 |
| (0.333, 0.458, 0.5) | −0.037 | −0.002 | 0.364 | 0.467 | 0.509 | 0.765 | 0.937 | 1.425 |
| (0.125, 0, 0) | −3.133 | −3.109 | −2.167 | −1.907 | −1.692 | −1.144 | −0.783 | 0.003 |
| (0.167, 0, 0) | −2.919 | −2.899 | −1.964 | −1.703 | −1.516 | −0.987 | −0.600 | 0.003 |
| (0.375, 0.042, 0) | −1.070 | −0.997 | −0.325 | −0.298 | 0.003 | 0.385 | 0.542 | 0.992 |
| (−0.417, 0.042, 0) | −1.069 | −0.997 | −0.324 | −0.298 | 0.003 | 0.386 | 0.542 | 0.992 |
| (0.458, 0.333, 0) | −0.032 | −0.003 | 0.376 | 0.432 | 0.566 | 0.834 | 0.895 | 1.431 |
| (0.042, 0.417, 0.25) | −0.574 | −0.504 | −0.003 | 0.184 | 0.311 | 0.659 | 0.808 | 1.085 |
| (0.333, −0.333, 0.25) | −1.706 | −1.633 | −0.962 | −0.800 | −0.625 | −0.223 | 0.003 | 0.755 |
| (0.292, 0.208, 0.5) | −0.592 | −0.528 | −0.003 | 0.186 | 0.340 | 0.549 | 0.673 | 1.072 |
| (0, 0.417, 0.5) | −0.845 | −0.752 | −0.262 | 0.003 | 0.068 | 0.462 | 0.749 | 1.016 |
| (0.333, 0.333, 0) | −0.004 | 0.005 | 1.609 | 1.624 | 1.905 | 1.970 | 2.027 | 2.295 |
| (0.208, 0.292, 0.25) | −0.581 | −0.542 | 0.004 | 0.176 | 0.354 | 0.560 | 0.646 | 1.062 |
| (0.333, 0.333, 0.25) | −0.004 | 0.005 | 1.609 | 1.624 | 1.905 | 1.970 | 2.027 | 2.295 |
| (0.333, 0.458, 0.25) | −0.037 | −0.004 | 0.366 | 0.452 | 0.528 | 0.790 | 0.925 | 1.426 |
| (−0.042, 0.458, 0.25) | −0.574 | −0.504 | −0.004 | 0.184 | 0.311 | 0.659 | 0.808 | 1.085 |
| (0.208, 0.5, 0.25) | −0.581 | −0.545 | 0.004 | 0.172 | 0.356 | 0.563 | 0.641 | 1.060 |
| (0.083, −0.458, 0.25) | −0.744 | −0.684 | −0.120 | 0.004 | 0.200 | 0.580 | 0.733 | 1.065 |
| (−0.333, −0.333, 0.25) | −0.004 | 0.005 | 1.609 | 1.624 | 1.905 | 1.970 | 2.027 | 2.295 |
| (−0.458, −0.208, 0.25) | −0.032 | −0.004 | 0.376 | 0.441 | 0.552 | 0.815 | 0.915 | 1.433 |
| (−0.292, −0.208, 0.25) | −0.581 | −0.540 | 0.004 | 0.177 | 0.354 | 0.559 | 0.649 | 1.065 |
| (0.333, 0.208, 0.5) | −0.036 | −0.004 | 0.368 | 0.467 | 0.513 | 0.766 | 0.942 | 1.429 |
| (−0.125, 0.208, 0.5) | −2.921 | −2.689 | −1.855 | −1.672 | −1.363 | −0.816 | −0.639 | −0.075 |
| (−0.083, 0.208, 0.5) | −2.921 | −2.689 | −1.855 | −1.673 | −1.363 | −0.816 | −0.640 | −0.075 |
| (0.333, 0.333, 0.5) | −0.004 | 0.005 | 1.609 | 1.624 | 1.905 | 1.970 | 2.027 | 2.295 |
| (0.5, 0, 0) | −0.063 | −0.005 | 0.395 | 0.533 | 0.652 | 0.821 | 0.824 | 1.024 |
| (0.458, 0.208, 0) | −0.032 | −0.005 | 0.378 | 0.434 | 0.567 | 0.837 | 0.897 | 1.434 |
| (0.042, 0.375, 0) | −1.074 | −1.001 | −0.326 | −0.304 | −0.005 | 0.379 | 0.536 | 0.985 |
| (−0.042, 0.417, 0) | −1.075 | −1.002 | −0.326 | −0.304 | −0.005 | 0.379 | 0.536 | 0.984 |
| (−0.292, 0.5, 0.25) | −0.580 | −0.545 | 0.005 | 0.172 | 0.357 | 0.563 | 0.643 | 1.061 |
| (−0.333, −0.458, 0.25) | −0.036 | −0.005 | 0.370 | 0.441 | 0.545 | 0.810 | 0.911 | 1.427 |
| (−0.083, −0.375, 0.25) | −0.744 | −0.683 | −0.120 | 0.005 | 0.201 | 0.580 | 0.734 | 1.063 |
| (−0.208, −0.292, 0.25) | −0.580 | −0.544 | 0.005 | 0.174 | 0.357 | 0.562 | 0.642 | 1.061 |
| (−0.333, −0.208, 0.25) | −0.035 | −0.005 | 0.369 | 0.455 | 0.530 | 0.790 | 0.930 | 1.430 |
| (0.208, 0.292, 0.5) | −0.592 | −0.529 | −0.005 | 0.185 | 0.340 | 0.550 | 0.671 | 1.069 |
| (0.208, 0.333, 0.5) | −0.039 | −0.005 | 0.368 | 0.466 | 0.511 | 0.762 | 0.935 | 1.424 |
| (−0.333, 0.375, 0) | −1.553 | −1.458 | −0.711 | −0.699 | −0.352 | 0.006 | 0.171 | 0.819 |
| (0.5, 0.5, 0) | −0.069 | −0.006 | 0.388 | 0.521 | 0.654 | 0.811 | 0.830 | 1.016 |
| (−0.333, 0, 0.25) | −1.705 | −1.635 | −0.963 | −0.799 | −0.625 | −0.224 | 0.006 | 0.760 |
| (0.333, 0.208, 0.25) | −0.035 | −0.006 | 0.374 | 0.441 | 0.550 | 0.814 | 0.913 | 1.431 |
| (0.208, 0.333, 0.25) | −0.038 | −0.006 | 0.370 | 0.453 | 0.528 | 0.788 | 0.923 | 1.426 |
| (−0.375, 0.458, 0.25) | −0.742 | −0.685 | −0.116 | 0.006 | 0.205 | 0.587 | 0.731 | 1.070 |
| (0.5, −0.292, 0.25) | −0.580 | −0.539 | 0.006 | 0.177 | 0.356 | 0.563 | 0.646 | 1.066 |
| (0.417, 0, 0.5) | −0.840 | −0.747 | −0.256 | 0.006 | 0.078 | 0.469 | 0.754 | 1.024 |
| (0.458, 0.042, 0.5) | −0.122 | −0.075 | 0.381 | 0.488 | 0.647 | 0.773 | 0.858 | 1.094 |
| (0.5, 0.042, 0.5) | −0.122 | −0.074 | 0.382 | 0.488 | 0.647 | 0.773 | 0.858 | 1.094 |
| (−0.292, 0.042, 0.5) | −2.256 | −2.054 | −1.291 | −1.177 | −0.907 | −0.684 | −0.373 | 0.339 |
| (0.083, 0.125, 0.5) | −2.921 | −2.689 | −1.855 | −1.672 | −1.363 | −0.816 | −0.639 | −0.073 |
| (−0.208, 0.125, 0.5) | −2.920 | −2.689 | −1.854 | −1.672 | −1.362 | −0.815 | −0.639 | −0.073 |
| (−0.417, 0.417, 0.5) | −0.843 | −0.751 | −0.259 | 0.006 | 0.073 | 0.469 | 0.752 | 1.016 |
| (0.208, 0.458, 0.5) | −0.040 | −0.006 | 0.367 | 0.466 | 0.510 | 0.763 | 0.934 | 1.423 |
| (0.208, 0.5, 0.5) | −0.593 | −0.529 | −0.006 | 0.184 | 0.339 | 0.550 | 0.671 | 1.068 |
| (0.292, 0.5, 0.5) | −0.593 | −0.529 | −0.006 | 0.183 | 0.339 | 0.550 | 0.672 | 1.069 |
| (0, 0, 0) | −3.408 | −3.401 | −2.440 | −2.180 | −1.941 | −1.373 | −1.041 | −0.224 |
| (0.333, 0.042, 0) | −1.553 | −1.458 | −0.712 | −0.698 | −0.351 | 0.007 | 0.172 | 0.824 |
| (−0.375, 0.042, 0) | −1.553 | −1.457 | −0.711 | −0.697 | −0.351 | 0.007 | 0.173 | 0.825 |
| (−0.375, 0.333, 0) | −1.553 | −1.457 | −0.711 | −0.699 | −0.352 | 0.007 | 0.171 | 0.819 |
| (0.333, 0.458, 0) | −0.035 | −0.007 | 0.373 | 0.432 | 0.563 | 0.833 | 0.891 | 1.429 |
| (0, 0.5, 0) | −0.066 | −0.007 | 0.394 | 0.525 | 0.641 | 0.816 | 0.832 | 1.025 |
| (0.125, 0.5, 0) | −0.389 | −0.350 | 0.194 | 0.302 | 0.507 | 0.652 | 0.770 | 1.256 |
| (0.375, 0.5, 0) | −0.384 | −0.347 | 0.198 | 0.301 | 0.511 | 0.656 | 0.771 | 1.262 |
| (0.375, 0.083, 0.25) | −0.739 | −0.682 | −0.113 | 0.007 | 0.211 | 0.588 | 0.730 | 1.073 |
| (0.292, 0.208, 0.25) | −0.579 | −0.543 | 0.007 | 0.174 | 0.358 | 0.563 | 0.642 | 1.063 |
| (0.5, 0.208, 0.25) | −0.580 | −0.539 | 0.007 | 0.178 | 0.356 | 0.560 | 0.651 | 1.067 |
| (−0.458, 0.375, 0.25) | −0.740 | −0.684 | −0.116 | 0.007 | 0.206 | 0.588 | 0.734 | 1.070 |
| (−0.208, −0.458, 0.25) | −0.040 | −0.007 | 0.368 | 0.454 | 0.526 | 0.787 | 0.922 | 1.424 |
| (−0.208, −0.333, 0.25) | −0.038 | −0.007 | 0.374 | 0.440 | 0.545 | 0.808 | 0.909 | 1.426 |
| (0.25, 0.042, 0.5) | −2.256 | −2.055 | −1.292 | −1.177 | −0.907 | −0.684 | −0.373 | 0.339 |
| (0.125, 0.083, 0.5) | −2.920 | −2.689 | −1.855 | −1.672 | −1.363 | −0.816 | −0.639 | −0.073 |
| (−0.208, 0.083, 0.5) | −2.920 | −2.688 | −1.854 | −1.671 | −1.362 | −0.815 | −0.639 | −0.072 |
| (0.333, 0.208, 0) | −0.034 | −0.008 | 0.377 | 0.433 | 0.565 | 0.836 | 0.894 | 1.432 |
| (0.5, 0.25, 0) | −0.590 | −0.573 | −0.008 | 0.146 | 0.338 | 0.570 | 0.600 | 1.041 |
| (0.208, 0.333, 0) | −0.037 | −0.008 | 0.376 | 0.432 | 0.562 | 0.833 | 0.888 | 1.428 |
| (0.125, 0.375, 0) | −0.388 | −0.349 | 0.195 | 0.303 | 0.507 | 0.652 | 0.768 | 1.257 |
| (0.5, 0.375, 0) | −0.382 | −0.345 | 0.200 | 0.303 | 0.513 | 0.657 | 0.771 | 1.262 |
| (0, 0, 0.25) | −3.459 | −3.347 | −2.435 | −2.191 | −1.928 | −1.356 | −1.058 | −0.219 |
| (0.5, 0.292, 0.25) | −0.578 | −0.542 | 0.008 | 0.175 | 0.360 | 0.564 | 0.645 | 1.064 |
| (0.458, −0.083, 0.25) | −0.739 | −0.681 | −0.113 | 0.008 | 0.212 | 0.588 | 0.732 | 1.074 |
| (0, 0, 0.5) | −3.491 | −3.307 | −2.429 | −2.201 | −1.914 | −1.340 | −1.074 | −0.213 |
| (−0.292, 0.25, 0.5) | −2.257 | −2.055 | −1.292 | −1.177 | −0.906 | −0.684 | −0.376 | 0.337 |
| (0.208, 0.458, 0.25) | −0.039 | −0.009 | 0.373 | 0.440 | 0.546 | 0.810 | 0.907 | 1.426 |
| (0.042, −0.292, 0.25) | −2.220 | −2.089 | −1.340 | −1.137 | −0.923 | −0.603 | −0.419 | 0.303 |
| (−0.042, −0.25, 0.25) | −2.220 | −2.089 | −1.340 | −1.137 | −0.923 | −0.603 | −0.418 | 0.304 |
| (0.5, −0.208, 0.25) | −0.578 | −0.542 | 0.009 | 0.176 | 0.360 | 0.565 | 0.642 | 1.065 |
| (0.042, 0.25, 0.5) | −2.258 | −2.056 | −1.293 | −1.179 | −0.908 | −0.686 | −0.377 | 0.335 |
| (−0.25, 0.292, 0.5) | −2.257 | −2.055 | −1.292 | −1.178 | −0.906 | −0.684 | −0.377 | 0.336 |
| (0.042, 0.458, 0.5) | −0.125 | −0.078 | 0.372 | 0.485 | 0.630 | 0.780 | 0.848 | 1.097 |
| (0.458, 0.042, 0) | −0.123 | −0.072 | 0.376 | 0.493 | 0.640 | 0.776 | 0.850 | 1.097 |
| (0.5, 0.042, 0) | −0.123 | −0.072 | 0.376 | 0.493 | 0.640 | 0.776 | 0.850 | 1.097 |
| (0.25, 0.25, 0) | −0.593 | −0.571 | −0.010 | 0.145 | 0.338 | 0.567 | 0.600 | 1.038 |

For the density VASP printed:

```
       N       E                     dE             d eps       ncg     rms          rms(c)
DAV:   1     0.700133354251E+03    0.70013E+03   -0.51604E+04 32730   0.994E+02
DAV:   2    -0.111241338275E+03   -0.81137E+03   -0.76902E+03 41160   0.448E+02
DAV:   3    -0.188393139978E+03   -0.77152E+02   -0.75581E+02 44565   0.110E+02
DAV:   4    -0.190129344371E+03   -0.17362E+01   -0.17165E+01 39465   0.164E+01
DAV:   5    -0.190224457383E+03   -0.95113E-01   -0.94980E-01 42690   0.418E+00
DAV:   6    -0.190226757678E+03   -0.23003E-02   -0.22992E-02 41835   0.636E-01    0.542E+01
DAV:   7    -0.213134736452E+03   -0.22908E+02   -0.44585E+02 41355   0.224E+01    0.319E+01
DAV:   8    -0.152802053442E+03    0.60333E+02   -0.22455E+02 43680   0.126E+01    0.458E+01
DAV:   9    -0.156663971690E+03   -0.38619E+01   -0.15830E+02 37890   0.128E+01    0.240E+01
DAV:  10    -0.161389819724E+03   -0.47258E+01   -0.69694E+00 40050   0.696E+00    0.265E+01
DAV:  11    -0.157386784122E+03    0.40030E+01   -0.17584E+00 36840   0.228E+00    0.258E+01
DAV:  12    -0.150938074801E+03    0.64487E+01   -0.21303E+01 41355   0.113E+01    0.225E+01
DAV:  13    -0.147902669715E+03    0.30354E+01   -0.35058E+01 43650   0.558E+00    0.135E+01
DAV:  14    -0.148357222897E+03   -0.45455E+00   -0.12538E+01 40740   0.483E+00    0.109E+01
DAV:  15    -0.149011586571E+03   -0.65436E+00   -0.96948E+00 39540   0.349E+00    0.140E+01
DAV:  16    -0.147576415659E+03    0.14352E+01   -0.63230E+00 41310   0.423E+00    0.821E+00
DAV:  17    -0.147541224305E+03    0.35191E-01   -0.99520E-02 37425   0.123E+00    0.790E+00
DAV:  18    -0.147213541240E+03    0.32768E+00   -0.23590E+00 41940   0.404E+00    0.553E+00
DAV:  19    -0.146754618631E+03    0.45892E+00   -0.50382E+00 42420   0.414E+00    0.352E+00
DAV:  20    -0.146632266150E+03    0.12235E+00   -0.33153E-01 45045   0.207E+00    0.288E+00
DAV:  21    -0.146623342291E+03    0.89239E-02   -0.41997E-02 43005   0.706E-01    0.216E+00
DAV:  22    -0.146577610277E+03    0.45732E-01   -0.13752E-01 42465   0.131E+00    0.205E+00
DAV:  23    -0.146568747963E+03    0.88623E-02   -0.90278E-03 46425   0.290E-01    0.189E+00
DAV:  24    -0.146548423918E+03    0.20324E-01   -0.21527E-02 42270   0.423E-01    0.171E+00
DAV:  25    -0.146543073286E+03    0.53506E-02   -0.21689E-02 42405   0.315E-01    0.141E+00
DAV:  26    -0.146539449105E+03    0.36242E-02   -0.36749E-03 42150   0.126E-01    0.125E+00
DAV:  27    -0.146532588765E+03    0.68603E-02   -0.11428E-02 45660   0.213E-01    0.102E+00
DAV:  28    -0.146529642676E+03    0.29461E-02   -0.14481E-02 40005   0.293E-01    0.616E-01
DAV:  29    -0.146531610510E+03   -0.19678E-02   -0.32799E-03 47610   0.200E-01    0.684E-01
DAV:  30    -0.146528115518E+03    0.34950E-02   -0.51828E-03 41595   0.154E-01    0.358E-01
DAV:  31    -0.146527551296E+03    0.56422E-03   -0.30740E-03 42210   0.948E-02    0.340E-01
DAV:  32    -0.146526966439E+03    0.58486E-03   -0.89127E-04 41295   0.849E-02    0.214E-01
DAV:  33    -0.146527129131E+03   -0.16269E-03   -0.21219E-04 42345   0.582E-02    0.197E-01
DAV:  34    -0.146526603980E+03    0.52515E-03   -0.28583E-04 38415   0.582E-02    0.928E-02
DAV:  35    -0.146526588786E+03    0.15194E-04   -0.72668E-05 19875   0.213E-02    0.746E-02
DAV:  36    -0.146526414551E+03    0.17424E-03   -0.23379E-04 34185   0.375E-02    0.267E-02
DAV:  37    -0.146526478125E+03   -0.63574E-04   -0.10077E-04 27450   0.351E-02    0.219E-02
DAV:  38    -0.146526498838E+03   -0.20712E-04   -0.17339E-05 18015   0.219E-02    0.160E-02
DAV:  39    -0.146526544448E+03   -0.45610E-04   -0.13798E-05 16755   0.134E-02    0.106E-02
DAV:  40    -0.146526573670E+03   -0.29223E-04   -0.12079E-05 16245   0.116E-02    0.664E-03
DAV:  41    -0.146526570005E+03    0.36658E-05   -0.22428E-06 15945   0.832E-03
   1 F= -.14652657E+03 E0= -.14649917E+03  d E =-.548091E-01
```

### The Fermi surface

Counting the electrons on the fine mesh at 300 K puts the Fermi level +18 meV from VASP's. The sheets are:

| Band | Share of the zone filled | States per eV and cell | Speed (10⁶ m/s) | Width (eV) |
| --- | --- | --- | --- | --- |
| 39 | 0.949 | 1.02 | 0.34 | 3.72 |
| 40 | 0.868 | 1.04 | 0.47 | 3.75 |
| 41 | 0.853 | 1.02 | 0.52 | 3.76 |
| 42 | 0.823 | 0.727 | 0.68 | 3.84 |
| 43 | 0.795 | 0.652 | 0.72 | 4.46 |
| 44 | 0.765 | 0.579 | 0.79 | 4.29 |
| 45 | 0.733 | 0.581 | 0.76 | 4.15 |
| 46 | 0.692 | 0.581 | 0.75 | 4.05 |
| 47 | 0.647 | 0.545 | 0.77 | 3.83 |
| 48 | 0.598 | 0.518 | 0.79 | 3.85 |
| 49 | 0.543 | 0.535 | 0.72 | 3.58 |
| 50 | 0.484 | 0.512 | 0.70 | 3.34 |
| 51 | 0.418 | 0.502 | 0.65 | 3.10 |
| 52 | 0.350 | 0.514 | 0.57 | 2.83 |
| 53 | 0.279 | 0.517 | 0.53 | 2.74 |
| 54 | 0.187 | 1.41 | 0.33 | 2.52 |
| 55 | 0.017 | 0.866 | 0.24 | 2.31 |

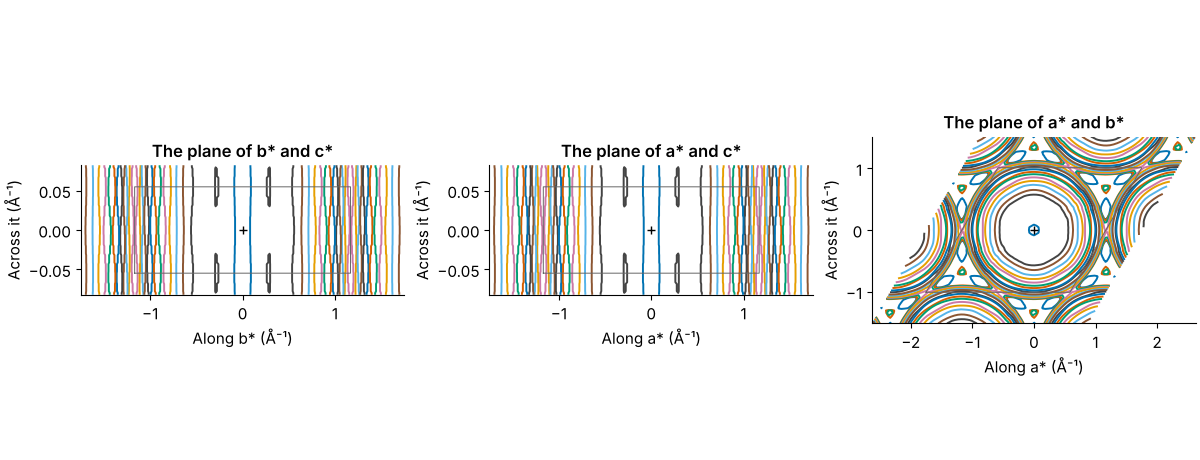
The Fermi surface of Li20Zr2Ti (S6), cut by three planes through Γ, which the cross marks. The grey outline is one cell of the reciprocal lattice, whose a*, b* and c* lie along the Cartesian directions (0.87, 0.50, 0.00), (0.00, 1.00, 0.00) and (0.00, 0.00, 1.00). A long, thin plane is stretched, so its two axes have different scales. Colours tell neighbouring bands apart, and repeat.

### Conduction

With one time τ between collisions, σ/τ = e² ∑ vv (−∂f/∂E) over a unit volume. At 300 K, in 10¹⁹ S/(m s), it is:

```
   65.821     0.004     0.028
    0.004    65.662     0.005
    0.028     0.005     9.484
```

Each principal value gives a plasma energy ħ√(σ/τε₀). With one free path λ instead, σ/λ is the same sum with each term over its speed. In 10¹⁴ S/m² it is:

```
    9.858     0.001     0.002
    0.001     9.856     0.003
    0.002     0.003     1.749
```

17 bands cross the Fermi level, with 0.53 states per eV and atom and a root mean square speed of 0.59×10⁶ m/s. The unscreened plasma energies along the principal axes are 2.2, 5.7 and 5.7 eV. The product of the resistivity and the free path is 14×10⁻¹⁶ Ω m², the inverse of the mean σ/λ, which is for grains side by side.

| T (K) | Fermi level (meV) | States per eV and atom | σ/τ (S/(m s)) | σ/τ on the coarser mesh | S (μV/K) | S on the coarser mesh |
| --- | --- | --- | --- | --- | --- | --- |
| 300 | +18 | 0.528 | 4.70×10²⁰ | 4.24×10²⁰ | +4.6 | +4.8 |
| 600 | +18 | 0.531 | 4.68×10²⁰ | 4.23×10²⁰ | +8.6 | +8.0 |
| 900 | +16 | 0.526 | 4.62×10²⁰ | 4.21×10²⁰ | +12.2 | +10.9 |

### Limits

Two bands touch within 0.1 eV of the Fermi level. The Fourier series rounds that crossing, which tends to make the density of states too high and the speeds too low. A mesh twice as coarse, on the same density, changes the mean σ/τ by 10%, and a Fourier series smooths the places where bands cross. Spin–orbit coupling is left out. The time between collisions wasn't calculated, since that needs the coupling to phonons, so no resistivity is predicted. One time for all carriers often gives a metal's Seebeck coefficient the wrong sign.
